# Simulated properties of SrCuHg3Au2I12, polymorph S708

The nominal charges in SrCuHg3Au2I12 are Sr +2, Cu +2, Hg +2, Au +1 and I -1. A structure search gave the polymorphs and their orderings their names. “The learned potential” is the interatomic potential of that search. Our DFT code, like VASP, is a plane-wave DFT code. These logs supplement a report on the compound, whose other calculations supply the inputs that aren't derived here.

S708, an ordered state, as relaxed in r²SCAN+rVV10 with no U, in fractional coordinates:
P1; a 8.673, b 13.453, c 14.545, α 114.6, β 106.0, γ 90.4
Sr 0.014 0.922 0.209
Sr 0.860 0.393 0.298
Cu 0.292 0.204 0.305
Cu 0.122 0.194 0.417
Hg 0.594 0.482 0.957
Hg 0.824 0.822 0.625
Hg 0.188 0.149 0.793
Hg 0.098 0.487 0.953
Hg 0.303 0.791 0.593
Hg 0.665 0.120 0.775
Au 0.362 0.398 0.308
Au 0.367 0.362 0.506
Au 0.467 0.819 0.113
Au 0.673 0.512 0.478
I 0.102 0.901 0.512
I 0.214 0.903 0.036
I 0.356 0.072 0.391
I 0.048 0.714 0.693
I 0.289 0.735 0.195
I 0.185 0.560 0.345
I 0.002 0.168 0.177
I 0.681 0.381 0.569
I 0.862 0.598 0.903
I 0.903 0.033 0.865
I 0.963 0.252 0.720
I 0.289 0.374 0.037
I 0.615 0.929 0.543
I 0.649 0.905 0.036
I 0.866 0.076 0.392
I 0.537 0.698 0.675
I 0.722 0.734 0.186
I 0.685 0.614 0.363
I 0.509 0.228 0.216
I 0.081 0.399 0.526
I 0.354 0.568 0.867
I 0.397 0.028 0.852
I 0.471 0.255 0.724
I 0.792 0.371 0.045
Sr has 6 or 7 I at 3.21–3.52 Å; Cu has 3 I at 2.55–2.65 Å; Hg has 2 or 3 I at 2.64–3.18 Å (uncounted ones from 3.21); Au has 2 or 4 I at 2.58–2.69 Å.
By those neighbours, the Sr polyhedra share corners with one another and form isolated groups; the Cu polyhedra share corners with one another and form isolated groups; the Hg polyhedra share corners with one another and form isolated groups; the Au polyhedra share corners with one another and form isolated groups. All the bonds between cations and anions together form isolated groups and chains.

A calculation below may use another cell or other axes, or relax the structure again.

## Magnetism of SrCuHg3Au2I12, polymorph S708

These runs look for the magnetic ground state. They fix a Hubbard U, try several fillings of the open shells, and go on to compare spin orders where there are any to compare.

Starting structure, polymorph S708, as r²SCAN+rVV10 relaxed it
atoms  volume (Å³ an atom)
38     38.642

Our DFT code, linear response in r²SCAN+U, polymorph S708, in a first state, with U in = Cu 4.0 eV, cell repeated 1×1×1
Crystal: 38 atoms, lattice volume = 1468.402 Å³
Cu (atom 0 and its equivalents): n₀ = 9.9100, χ₀ = -0.0242 eV⁻¹, χ = -0.0167 eV⁻¹, U = 18.453 eV
Cu (atom 1 and its equivalents): n₀ = 9.9059, χ₀ = -0.0284 eV⁻¹, χ = -0.0193 eV⁻¹, U = 16.540 eV

Mean energy of the shell's filled levels (eV), polymorph S708, and the U at which r²SCAN+U meets HSE06: U in + (HSE06 − at U in) / (at U in + 1 − at U in)
element  measured from                      HSE06  at U in  at U in + 1  U (eV)
Cu       the mean of the filled I p levels  0.011  -0.535   -0.942       2.66

U by element, polymorph S708. The U used comes from the state before the last search, as the mean over that element's sites, and the last column is how far it moves when recalculated in that search's lowest state
element  U used (eV)  from              change (eV)
Cu       2.66         matched to HSE06  no usable value

Occupation-matrix control in r²SCAN+U, polymorph S708, Cu with 10 electrons: 1 of 1 starts converged (the shell has 1 high-spin filling), and the lowest 1 are listed
start                                     above lowest (eV an ion)  gap (eV)  moments (μB)
↑ z2 xz yz x2-y2 xy, ↓ z2 xz yz x2-y2 xy  0.0000                    0.43      Cu +0.00,+0.00

Our DFT code, U-ramping in r²SCAN+U, polymorph S708 (some columns)
ramp step   1: up U = 0.0000 eV  F+E_penalty+E_count = -336684.89298432 eV  (n_scf = 20, accepted)
ramp step   2: up U = 0.2500 eV  F+E_penalty+E_count = -336684.85868207 eV  (n_scf = 12, accepted)
ramp step   3: up U = 0.5000 eV  F+E_penalty+E_count = -336684.82540624 eV  (n_scf = 12, accepted)
ramp step   4: up U = 1.0000 eV  F+E_penalty+E_count = -336684.76172702 eV  (n_scf = 12, accepted)
ramp step   5: up U = 1.5000 eV  F+E_penalty+E_count = -336684.70158125 eV  (n_scf = 12, accepted)
ramp step   6: up U = 2.2500 eV  F+E_penalty+E_count = -336684.61732480 eV  (n_scf = 13, accepted)
ramp step   7: up U = 2.6600 eV  F+E_penalty+E_count = -336684.57401485 eV  (n_scf = 12, accepted)

The routes to the ground state at that U, polymorph S708. Each is named for its start, which the run is free to leave. The fillings tried have the nominal charge's count of electrons, or one within an electron of it. Where none of them beat the state that the search began with, an element's lowest filling is that state's
route                          E (eV)         gap (eV)  moments (μB)
lowest of all                  -336684.57402  0.428     Cu +0.00,+0.00
each element's lowest filling  -336684.57401  0.428     Cu +0.00,+0.00
Our code's search              -336684.57401  0.428     Cu +0.00,+0.00
U-ramping                      -336684.57401  0.428     Cu +0.00,-0.00

### Limits

An order is the lowest only among the collinear ones that were tried, and on the one state of the open shells that they started from. Any temperature is for classical spins with fitted couplings. For an open f shell that isn't half filled, those leave out the shell's large anisotropy, and the temperature is no prediction.

## Charges and bonding of SrCuHg3Au2I12 in polymorph S708

It is one ordered structure, in space group P1.

Bader's analysis divides space at the surfaces across which the electron density has no gradient, so that each nucleus has a basin. The basins were found in the density of all electrons, rebuilt from the projector-augmented waves, with the weights of Yu and Trinkle in critic2. The smooth valence density was then added up in them, since a grid can't resolve the cusps at the nuclei.

The cell has 38 atoms, and these vectors in Å, which fix the axes x, y and z and all fractional coordinates: a₁ = (8.6727, -0.0428, 0.0382); a₂ = (-0.0300, 13.4527, 0.0374); a₃ = (3.9927, 6.0272, 12.6204). The density is that of r²SCAN+rVV10 in VASP at 600 eV, on a 3×2×2 mesh of k-points, and is tabulated on a grid of 128×200×216 points.

```
       N       E                     dE             d eps       ncg     rms          rms(c)
DAV:   1    -0.116166654109E+04   -0.11617E+04   -0.44034E+01  6090   0.443E+01    0.659E+01
DAV:   2    -0.131590516963E+04   -0.15424E+03   -0.39872E+03  6510   0.131E+02    0.451E+02
DAV:   3    -0.131577761525E+04    0.12755E+00   -0.22864E+02  6630   0.399E+01    0.351E+02
DAV:   4    -0.120099282176E+04    0.11478E+03   -0.14941E+02  6120   0.444E+01    0.135E+02
DAV:   5    -0.116574118579E+04    0.35252E+02   -0.94879E+01  5490   0.320E+01    0.277E+01
DAV:   6    -0.116103486931E+04    0.47063E+01   -0.12533E+01  6285   0.235E+01    0.181E+01
DAV:   7    -0.115834114484E+04    0.26937E+01   -0.40392E+00  6210   0.774E+00    0.142E+01
DAV:   8    -0.115325789973E+04    0.50832E+01   -0.89490E+00  6450   0.117E+01    0.107E+01
DAV:   9    -0.115234533117E+04    0.91257E+00   -0.42001E+00  7080   0.107E+01    0.892E+00
DAV:  10    -0.115227860059E+04    0.66731E-01   -0.74169E-01  6945   0.317E+00    0.831E+00
DAV:  11    -0.115230286604E+04   -0.24265E-01   -0.49641E-01  5100   0.511E+00    0.584E+00
DAV:  12    -0.115187804464E+04    0.42482E+00   -0.72107E-01  5595   0.124E+01    0.374E+00
DAV:  13    -0.115190956711E+04   -0.31522E-01   -0.57697E-01  6345   0.155E+00    0.317E+00
DAV:  14    -0.115191306248E+04   -0.34954E-02   -0.39776E-02  5445   0.100E+00    0.283E+00
DAV:  15    -0.115191208761E+04    0.97486E-03   -0.23172E-02  4905   0.131E+00    0.297E+00
DAV:  16    -0.115190546876E+04    0.66189E-02   -0.52250E-02  5145   0.206E+00    0.197E+00
DAV:  17    -0.115189928269E+04    0.61861E-02   -0.34666E-02  6975   0.850E-01    0.136E+00
DAV:  18    -0.115189855643E+04    0.72626E-03   -0.10879E-02  5895   0.337E-01    0.126E+00
DAV:  19    -0.115189805873E+04    0.49770E-03   -0.86712E-04  5985   0.129E-01    0.125E+00
DAV:  20    -0.115189781010E+04    0.24862E-03   -0.52351E-05  4035   0.397E-02    0.123E+00
DAV:  21    -0.115189158539E+04    0.62247E-02   -0.12398E-02  6705   0.108E+00    0.729E-01
DAV:  22    -0.115189132970E+04    0.25569E-03   -0.97160E-03  6615   0.396E-01    0.518E-01
DAV:  23    -0.115189148204E+04   -0.15234E-03   -0.15887E-03  5460   0.131E-01    0.435E-01
DAV:  24    -0.115189150659E+04   -0.24553E-04   -0.11096E-04  5400   0.477E-02    0.423E-01
DAV:  25    -0.115189163010E+04   -0.12351E-03   -0.88051E-04  4125   0.279E-01    0.362E-01
DAV:  26    -0.115189153952E+04    0.90584E-04   -0.42142E-04  5280   0.137E-01    0.270E-01
DAV:  27    -0.115189143110E+04    0.10842E-03   -0.28499E-04  4785   0.165E-01    0.220E-01
DAV:  28    -0.115189144782E+04   -0.16715E-04   -0.13934E-04  4200   0.319E-02    0.210E-01
DAV:  29    -0.115189145500E+04   -0.71808E-05   -0.83199E-06  2760   0.300E-02
   1 F= -.11518915E+04 E0= -.11518915E+04  d E =-.173324E-08
```

This is critic2's table, with the atoms in order of atomic number. Volumes are in bohr³, each of 0.14818 Å³. The last column has the valence electrons in each basin, and the columns cp, ncp and mult, which label the sites, aren't used. Nor are Pop and Lap, the sums of the whole density and its Laplacian, which the cusps spoil.

```
* Integrated atomic properties
# Integrable properties 1 to 4
# Id   cp   ncp   Name  Z   mult     Volume            Pop             Lap          electrons
  1    1    1      Cu   29  --   9.38080924E+01  2.79873752E+01 -6.75247306E-01  1.06225560E+01
  2    2    2      Cu   29  --   1.05316873E+02  2.75271890E+01  2.23130504E-01  1.06299861E+01
  3    3    3      Sr   38  --   1.42077840E+02  3.49545052E+01  3.62222196E-01  8.45480986E+00
  4    4    4      Sr   38  --   1.40032539E+02  3.51980218E+01  1.36391565E+00  8.45832683E+00
  5    5    5      I    53  --   3.33324578E+02  5.17805312E+01 -1.77498513E+00  7.23998926E+00
  6    6    6      I    53  --   3.19876147E+02  5.12370120E+01 -1.16687587E+00  7.23464153E+00
  7    7    7      I    53  --   2.99424085E+02  5.13834996E+01 -1.86340088E+00  7.42074909E+00
  8    8    8      I    53  --   3.28967729E+02  5.21580269E+01 -2.55815766E-01  7.22601214E+00
  9    9    9      I    53  --   3.25201284E+02  6.46698997E+01 -4.23079007E+00  7.25324913E+00
  10   10   10     I    53  --   3.29366890E+02  5.16825739E+01  3.27852810E+00  7.34490397E+00
  11   11   11     I    53  --   3.11682416E+02  5.17167978E+01  4.05031905E-01  7.56005843E+00
  12   12   12     I    53  --   2.75132662E+02  5.30743782E+01  4.05380496E-01  7.01735767E+00
  13   13   13     I    53  --   3.39296599E+02  5.13298524E+01  9.76043141E-01  7.23011802E+00
  14   14   14     I    53  --   3.22747485E+02  5.13762809E+01  3.07402656E-01  7.24246177E+00
  15   15   15     I    53  --   3.12435706E+02  5.13365309E+01  2.61532556E+00  7.21415129E+00
  16   16   16     I    53  --   3.19101706E+02  5.41233831E+01  7.54444949E-01  7.22727572E+00
  17   17   17     I    53  --   3.12519810E+02  5.14862644E+01 -7.95928299E-01  7.19566450E+00
  18   18   18     I    53  --   3.28849763E+02  5.30348699E+01 -6.85452847E-01  7.23532084E+00
  19   19   19     I    53  --   3.38309552E+02  5.19190368E+01  2.99252856E-01  7.56418649E+00
  20   20   20     I    53  --   3.27386219E+02  5.18305675E+01  2.96163245E-01  7.22481546E+00
  21   21   21     I    53  --   3.12905249E+02  5.13813139E+01  5.52598747E+00  7.24594870E+00
  22   22   22     I    53  --   3.07317776E+02  5.14677072E+01  5.12332476E+00  7.28920298E+00
  23   23   23     I    53  --   3.18842866E+02  5.15725770E+01  1.63796809E+00  7.30763206E+00
  24   24   24     I    53  --   2.88061571E+02  5.14368519E+01 -1.61649138E+00  7.27087452E+00
  25   25   25     I    53  --   3.22018803E+02  5.12874950E+01 -6.68059810E-01  7.21115905E+00
  26   26   26     I    53  --   3.21526033E+02  5.16332101E+01  9.38020370E-01  7.20095768E+00
  27   27   27     I    53  --   3.06646219E+02  5.19036950E+01 -2.32022489E+00  7.22942140E+00
  28   28   28     I    53  --   3.39979744E+02  5.14605847E+01  2.65684311E+00  7.34012197E+00
  29   29   29     Au   79  --   1.71480602E+02  7.34539434E+01 -1.64227538E+01  1.90087373E+01
  30   30   30     Au   79  --   1.78045142E+02  7.74133763E+01  1.71208812E+01  1.90494415E+01
  31   31   31     Au   79  --   1.70434809E+02  7.45386686E+01 -1.12318158E+00  1.88333127E+01
  32   32   32     Au   79  --   1.79672147E+02  7.93195095E+01 -1.22432466E+01  1.90878136E+01
  33   33   33     Hg   80  --   1.77990573E+02  7.61266591E+01 -1.87691413E-01  1.95288514E+01
  34   34   34     Hg   80  --   1.75407322E+02  7.33992255E+01  1.67176199E+00  1.95535862E+01
  35   35   35     Hg   80  --   1.85997179E+02  7.62347776E+01  2.95154007E-01  1.95614759E+01
  36   36   36     Hg   80  --   1.84761002E+02  7.32275595E+01  1.15798089E-02  1.95626607E+01
  37   37   37     Hg   80  --   1.85968801E+02  8.53785932E+01 -9.88303089E-02  1.95777792E+01
  38   38   38     Hg   80  --   1.77354676E+02  8.15152374E+01 -1.39386153E-01  1.95443894E+01
------------------------------------------------------------------------------------------------
  Sum                            9.90926849E+03  2.15255758E+03  2.41707487E-11  4.06000000E+02
```

critic2 took 14.1 s, reading the grids included, with 16 threads (Intel(R) Xeon(R) Processor).

The basins hold 406.000 of the cell's 406 valence electrons, and fill 1468.40 of its 1468.40 Å³. An atom's charge is the valence count that the calculation gives it, less the electrons N in its basin. Its radius is that of a sphere of the basin's volume.

| Site | Atoms | Fractional position | Valence | N | Charge (e) | Volume (Å³) | Radius (Å) |
| --- | --- | --- | --- | --- | --- | --- | --- |
| Sr1 | 1 | 0.986 0.078 0.209 | 10 | 8.455 | +1.545 | 21.05 | 1.71 |
| Sr2 | 1 | 0.140 0.607 0.298 | 10 | 8.458 | +1.542 | 20.75 | 1.70 |
| Cu1 | 1 | 0.708 0.796 0.305 | 11 | 10.623 | +0.377 | 13.90 | 1.49 |
| Cu2 | 1 | 0.878 0.806 0.417 | 11 | 10.630 | +0.370 | 15.61 | 1.55 |
| Hg1 | 1 | 0.406 0.518 0.957 | 20 | 19.529 | +0.471 | 26.38 | 1.85 |
| Hg2 | 1 | 0.176 0.178 0.625 | 20 | 19.554 | +0.446 | 25.99 | 1.84 |
| Hg3 | 1 | 0.812 0.851 0.793 | 20 | 19.561 | +0.439 | 27.56 | 1.87 |
| Hg4 | 1 | 0.902 0.513 0.953 | 20 | 19.563 | +0.437 | 27.38 | 1.87 |
| Hg5 | 1 | 0.697 0.209 0.593 | 20 | 19.578 | +0.422 | 27.56 | 1.87 |
| Hg6 | 1 | 0.335 0.880 0.775 | 20 | 19.544 | +0.456 | 26.28 | 1.84 |
| Au1 | 1 | 0.638 0.602 0.308 | 19 | 19.009 | -0.009 | 25.41 | 1.82 |
| Au2 | 1 | 0.633 0.638 0.506 | 19 | 19.049 | -0.049 | 26.38 | 1.85 |
| Au3 | 1 | 0.533 0.181 0.113 | 19 | 18.833 | +0.167 | 25.26 | 1.82 |
| Au4 | 1 | 0.327 0.488 0.478 | 19 | 19.088 | -0.088 | 26.62 | 1.85 |
| I1 | 1 | 0.898 0.099 0.512 | 7 | 7.240 | -0.240 | 49.39 | 2.28 |
| I2 | 1 | 0.786 0.097 0.036 | 7 | 7.235 | -0.235 | 47.40 | 2.25 |
| I3 | 1 | 0.644 0.928 0.391 | 7 | 7.421 | -0.421 | 44.37 | 2.20 |
| I4 | 1 | 0.952 0.286 0.693 | 7 | 7.226 | -0.226 | 48.75 | 2.27 |
| I5 | 1 | 0.711 0.265 0.195 | 7 | 7.253 | -0.253 | 48.19 | 2.26 |
| I6 | 1 | 0.815 0.440 0.345 | 7 | 7.345 | -0.345 | 48.81 | 2.27 |
| I7 | 1 | 0.998 0.832 0.177 | 7 | 7.560 | -0.560 | 46.19 | 2.23 |
| I8 | 1 | 0.319 0.619 0.569 | 7 | 7.017 | -0.017 | 40.77 | 2.14 |
| I9 | 1 | 0.138 0.402 0.903 | 7 | 7.230 | -0.230 | 50.28 | 2.29 |
| I10 | 1 | 0.097 0.967 0.865 | 7 | 7.242 | -0.242 | 47.83 | 2.25 |
| I11 | 1 | 0.037 0.748 0.720 | 7 | 7.214 | -0.214 | 46.30 | 2.23 |
| I12 | 1 | 0.711 0.626 0.037 | 7 | 7.227 | -0.227 | 47.29 | 2.24 |
| I13 | 1 | 0.385 0.071 0.543 | 7 | 7.196 | -0.196 | 46.31 | 2.23 |
| I14 | 1 | 0.351 0.095 0.036 | 7 | 7.235 | -0.235 | 48.73 | 2.27 |
| I15 | 1 | 0.134 0.924 0.392 | 7 | 7.564 | -0.564 | 50.13 | 2.29 |
| I16 | 1 | 0.463 0.302 0.675 | 7 | 7.225 | -0.225 | 48.51 | 2.26 |
| I17 | 1 | 0.278 0.266 0.186 | 7 | 7.246 | -0.246 | 46.37 | 2.23 |
| I18 | 1 | 0.315 0.386 0.363 | 7 | 7.289 | -0.289 | 45.54 | 2.22 |
| I19 | 1 | 0.491 0.772 0.216 | 7 | 7.308 | -0.308 | 47.25 | 2.24 |
| I20 | 1 | 0.919 0.601 0.526 | 7 | 7.271 | -0.271 | 42.69 | 2.17 |
| I21 | 1 | 0.646 0.432 0.867 | 7 | 7.211 | -0.211 | 47.72 | 2.25 |
| I22 | 1 | 0.603 0.972 0.852 | 7 | 7.201 | -0.201 | 47.65 | 2.25 |
| I23 | 1 | 0.529 0.745 0.724 | 7 | 7.229 | -0.229 | 45.44 | 2.21 |
| I24 | 1 | 0.208 0.629 0.045 | 7 | 7.340 | -0.340 | 50.38 | 2.29 |

For an error bar the charges were found again in r²SCAN with lighter settings: 500 eV, a 2×1×1 mesh, a grid of 108×160×180 points and no rVV10.

```
* Integrated atomic properties
# Integrable properties 1 to 4
# Id   cp   ncp   Name  Z   mult     Volume            Pop             Lap          electrons
  1    1    1      Cu   29  --   9.36745508E+01  2.72076550E+01 -1.83605449E+00  1.06163285E+01
  2    2    2      Cu   29  --   1.05123975E+02  3.57790934E+01  3.04274834E+00  1.06228072E+01
  3    3    3      Sr   38  --   1.42286264E+02  3.47857469E+01 -1.05215213E+00  8.45241361E+00
  4    4    4      Sr   38  --   1.40212969E+02  3.60109843E+01  5.00407036E+00  8.45648793E+00
  5    5    5      I    53  --   3.33441877E+02  5.95440333E+01  8.74866271E+00  7.24260491E+00
  6    6    6      I    53  --   3.19874157E+02  5.12955778E+01 -5.48116726E+00  7.23671911E+00
  7    7    7      I    53  --   2.99315458E+02  5.04686289E+01 -1.44984122E-01  7.42394319E+00
  8    8    8      I    53  --   3.29048228E+02  5.14876301E+01 -1.66575892E+00  7.22877576E+00
  9    9    9      I    53  --   3.25147259E+02  5.11049093E+01 -1.48717881E+00  7.25567143E+00
  10   10   10     I    53  --   3.29396099E+02  5.18104866E+01 -2.71453886E+00  7.34624162E+00
  11   11   11     I    53  --   3.11554222E+02  5.32565026E+01  2.47097540E+00  7.56205450E+00
  12   12   12     I    53  --   2.75252218E+02  5.05984714E+01  5.33192938E+00  7.02071826E+00
  13   13   13     I    53  --   3.39497208E+02  5.12600664E+01 -2.68229453E+00  7.23266701E+00
  14   14   14     I    53  --   3.22871884E+02  5.03017316E+01 -3.75315469E-01  7.24516158E+00
  15   15   15     I    53  --   3.12533639E+02  5.16291231E+01 -2.14705075E+00  7.21584979E+00
  16   16   16     I    53  --   3.19321456E+02  5.17642358E+01  4.27367820E+00  7.22961436E+00
  17   17   17     I    53  --   3.12583577E+02  5.09028358E+01 -2.34979471E+00  7.19759229E+00
  18   18   18     I    53  --   3.28830105E+02  5.12908836E+01  1.98178142E+00  7.23655175E+00
  19   19   19     I    53  --   3.38373856E+02  5.09408333E+01  1.35235052E+00  7.56620053E+00
  20   20   20     I    53  --   3.27387440E+02  5.20721984E+01  1.26332109E+00  7.22615827E+00
  21   21   21     I    53  --   3.12926582E+02  5.13395077E+01  6.15840942E-01  7.24741983E+00
  22   22   22     I    53  --   3.07157188E+02  5.21458062E+01  8.18030218E-01  7.29043884E+00
  23   23   23     I    53  --   3.18966550E+02  5.17274288E+01 -1.42942079E+00  7.31046523E+00
  24   24   24     I    53  --   2.88197823E+02  5.24449028E+01  3.09674415E+00  7.27616656E+00
  25   25   25     I    53  --   3.22119761E+02  5.37709809E+01  1.02736373E+00  7.21376466E+00
  26   26   26     I    53  --   3.21546666E+02  5.09624322E+01  2.35794242E+00  7.20257671E+00
  27   27   27     I    53  --   3.06693006E+02  5.15614386E+01  3.43426815E+00  7.23149539E+00
  28   28   28     I    53  --   3.40203403E+02  5.08376630E+01 -8.08893232E+00  7.34310477E+00
  29   29   29     Au   79  --   1.71217255E+02  7.30103890E+01 -1.10995524E+01  1.90051186E+01
  30   30   30     Au   79  --   1.78230407E+02  7.39762523E+01  3.70733824E+00  1.90497194E+01
  31   31   31     Au   79  --   1.70557357E+02  7.71378368E+01 -1.97897246E+00  1.88316359E+01
  32   32   32     Au   79  --   1.79505059E+02  8.27086357E+01 -5.65656193E+00  1.90833681E+01
  33   33   33     Hg   80  --   1.77729577E+02  8.93956170E+01  6.79546783E-01  1.95236777E+01
  34   34   34     Hg   80  --   1.75175683E+02  7.47844015E+01 -8.69764360E-01  1.95486140E+01
  35   35   35     Hg   80  --   1.85795251E+02  7.75652353E+01 -8.26239144E-03  1.95569061E+01
  36   36   36     Hg   80  --   1.84487954E+02  7.33653893E+01  7.24205951E-01  1.95569766E+01
  37   37   37     Hg   80  --   1.85825593E+02  7.59636773E+01  6.75221921E-01  1.95737254E+01
  38   38   38     Hg   80  --   1.77206929E+02  7.41917998E+01  4.61736733E-01  1.95402630E+01
------------------------------------------------------------------------------------------------
  Sum                            9.90926849E+03  2.15040102E+03  1.16298082E-11  4.05999998E+02
```

critic2 took 5.6 s, reading the grids included, with 16 threads (Intel(R) Xeon(R) Processor).

Then they were found with those settings in the hybrid HSE06.

```
       N       E                     dE             d eps       ncg     rms          rms(c)
DAV:   1    -0.948318815224E+02   -0.94832E+02   -0.58309E+00  1440   0.192E+01    0.887E+00
DAV:   2    -0.949853825277E+02   -0.15350E+00   -0.14299E+00  1530   0.527E+00    0.870E+00
DAV:   3    -0.949791092523E+02    0.62733E-02   -0.13058E-01  1485   0.249E+00    0.745E+00
DAV:   4    -0.949772240658E+02    0.18852E-02   -0.65384E-02  1455   0.118E+00    0.666E+00
DAV:   5    -0.949762096023E+02    0.10145E-02   -0.11165E-02  1095   0.530E-01    0.516E+00
DAV:   6    -0.949750349468E+02    0.11747E-02   -0.17997E-03   690   0.324E-01    0.384E+00
DAV:   7    -0.949745470471E+02    0.48790E-03   -0.20481E-03   645   0.221E-01    0.293E+00
DAV:   8    -0.949742894743E+02    0.25757E-03   -0.73541E-04   540   0.216E-01    0.224E+00
DAV:   9    -0.949741516984E+02    0.13778E-03   -0.72890E-04   540   0.188E-01    0.167E+00
DAV:  10    -0.949740872220E+02    0.64476E-04   -0.60848E-04   540   0.204E-01    0.129E+00
DAV:  11    -0.949740692012E+02    0.18021E-04   -0.59434E-04   540   0.170E-01    0.962E-01
DAV:  12    -0.949740702034E+02   -0.10022E-05   -0.46053E-04   540   0.179E-01    0.748E-01
DAV:  13    -0.949740834732E+02   -0.13270E-04   -0.42360E-04   540   0.142E-01    0.561E-01
DAV:  14    -0.949740984175E+02   -0.14944E-04   -0.31734E-04   540   0.146E-01
   1 F= -.94974098E+02 E0= -.94974098E+02  d E =-.135535E-67
```

```
* Integrated atomic properties
# Integrable properties 1 to 4
# Id   cp   ncp   Name  Z   mult     Volume            Pop             Lap          electrons
  1    1    1      Cu   29  --   9.34385807E+01  2.72312818E+01 -3.10171609E+00  1.06387887E+01
  2    2    2      Cu   29  --   1.04396599E+02  3.57989942E+01  4.91428349E+00  1.06424238E+01
  3    3    3      Sr   38  --   1.42472799E+02  3.47858519E+01 -7.46791541E-01  8.45212834E+00
  4    4    4      Sr   38  --   1.40392722E+02  3.60113219E+01  4.75155598E+00  8.45621127E+00
  5    5    5      I    53  --   3.34032157E+02  5.95560849E+01  8.92645484E+00  7.25476463E+00
  6    6    6      I    53  --   3.19244652E+02  5.12829878E+01 -5.54327364E+00  7.22493664E+00
  7    7    7      I    53  --   2.99947884E+02  5.04739841E+01 -5.62372248E-01  7.42799763E+00
  8    8    8      I    53  --   3.29587049E+02  5.15004424E+01 -1.41068624E+00  7.24194206E+00
  9    9    9      I    53  --   3.24710303E+02  5.10968972E+01 -1.16096812E+00  7.24847429E+00
  10   10   10     I    53  --   3.30253122E+02  5.18262190E+01 -2.72757621E+00  7.36144962E+00
  11   11   11     I    53  --   3.12305390E+02  5.32659814E+01  2.17152193E+00  7.57032247E+00
  12   12   12     I    53  --   2.75739811E+02  5.06123998E+01  5.34396841E+00  7.03389989E+00
  13   13   13     I    53  --   3.40117945E+02  5.12721327E+01 -2.80079737E+00  7.24550677E+00
  14   14   14     I    53  --   3.23621652E+02  5.03165954E+01 -5.03097227E-01  7.26059601E+00
  15   15   15     I    53  --   3.13096967E+02  5.16413944E+01 -1.92378397E+00  7.22838982E+00
  16   16   16     I    53  --   3.20028794E+02  5.17783107E+01  4.31277049E+00  7.24419090E+00
  17   17   17     I    53  --   3.13111693E+02  5.09163987E+01 -2.25368935E+00  7.21124189E+00
  18   18   18     I    53  --   3.28063108E+02  5.12787002E+01  1.87489902E+00  7.22522767E+00
  19   19   19     I    53  --   3.39504345E+02  5.09559083E+01  7.05920742E-01  7.57932007E+00
  20   20   20     I    53  --   3.28039840E+02  5.20854544E+01  1.42059103E+00  7.23981331E+00
  21   21   21     I    53  --   3.12523076E+02  5.13335697E+01  1.60060495E-01  7.24205177E+00
  22   22   22     I    53  --   3.07628184E+02  5.21584548E+01  2.21396304E+00  7.30267091E+00
  23   23   23     I    53  --   3.19320601E+02  5.17311293E+01 -1.51723942E+00  7.31347852E+00
  24   24   24     I    53  --   2.88580694E+02  5.24493938E+01  3.57246814E+00  7.27966700E+00
  25   25   25     I    53  --   3.22656942E+02  5.37831308E+01  1.13392850E+00  7.22651779E+00
  26   26   26     I    53  --   3.22242372E+02  5.09772750E+01  2.38147150E+00  7.21805488E+00
  27   27   27     I    53  --   3.07439060E+02  5.15750627E+01  3.42074409E+00  7.24541783E+00
  28   28   28     I    53  --   3.40568227E+02  5.08465109E+01 -8.07779533E+00  7.35239864E+00
  29   29   29     Au   79  --   1.70615242E+02  7.29940137E+01 -1.11974615E+01  1.89882503E+01
  30   30   30     Au   79  --   1.77348064E+02  7.39487099E+01  3.53257646E+00  1.90217276E+01
  31   31   31     Au   79  --   1.70483744E+02  7.71373899E+01 -1.88563575E+00  1.88318612E+01
  32   32   32     Au   79  --   1.78633519E+02  8.26898847E+01 -7.00847525E+00  1.90648799E+01
  33   33   33     Hg   80  --   1.76581912E+02  8.93656408E+01  9.82732120E-01  1.94944278E+01
  34   34   34     Hg   80  --   1.74083036E+02  7.47561255E+01 -1.14323017E+00  1.95205563E+01
  35   35   35     Hg   80  --   1.84532525E+02  7.75350252E+01 -1.83136554E-03  1.95272602E+01
  36   36   36     Hg   80  --   1.83290202E+02  7.33362168E+01  7.82647239E-01  1.95284186E+01
  37   37   37     Hg   80  --   1.84572465E+02  7.59337628E+01  4.26433345E-01  1.95440319E+01
  38   38   38     Hg   80  --   1.76063209E+02  7.41618213E+01  5.37429955E-01  1.95107016E+01
------------------------------------------------------------------------------------------------
  Sum                            9.90926849E+03  2.15040046E+03  2.19716467E-11  4.05999998E+02
```

The error bar is the root of the sum of the squares of the two changes in each element's mean. It covers the settings and the choice between these two functionals, and not the choice of how to divide space.

| Element | First run (e) | Lighter settings (e) | HSE06 (e) | ± |
| --- | --- | --- | --- | --- |
| Sr | +1.543 | +1.546 | +1.546 | 0.002 |
| Cu | +0.374 | +0.380 | +0.359 | 0.022 |
| Hg | +0.445 | +0.450 | +0.479 | 0.030 |
| Au | +0.005 | +0.008 | +0.023 | 0.016 |
| I | -0.272 | -0.274 | -0.282 | 0.008 |

Hirshfeld's rule divides space otherwise. It shares the density at each point among the atoms in proportion to their free, neutral densities, and usually gives smaller charges. Here it was applied to the smooth valence density of the first run.

```
* Integrated atomic properties
# Integrable properties 1 to 4
# Id   cp   ncp   Name  Z   mult     Volume            Pop             Lap          electrons
  1    1    1      Cu   29  --   1.15453182E+02  2.82890178E+01 -2.19970651E-01  1.09090208E+01
  2    2    2      Cu   29  --   1.26448067E+02  2.78075339E+01 -3.11769422E-01  1.08945230E+01
  3    3    3      Sr   38  --   3.07650513E+02  3.63380387E+01  2.49188196E+00  9.78397690E+00
  4    4    4      Sr   38  --   3.08227637E+02  3.65740150E+01  2.57888262E+00  9.78297067E+00
  5    5    5      I    53  --   3.09189452E+02  5.16727038E+01  5.91206834E-02  7.14357762E+00
  6    6    6      I    53  --   2.97665928E+02  5.10680675E+01 -6.24171030E-02  7.08164430E+00
  7    7    7      I    53  --   2.73707606E+02  5.10599030E+01 -4.46776528E-02  7.11707866E+00
  8    8    8      I    53  --   3.14920157E+02  5.20675375E+01  1.44140657E-01  7.14673272E+00
  9    9    9      I    53  --   2.99312903E+02  6.44942009E+01 -5.59617227E-02  7.09186661E+00
  10   10   10     I    53  --   2.97234524E+02  5.14548697E+01 -9.07310132E-02  7.13527271E+00
  11   11   11     I    53  --   2.68086723E+02  5.12664877E+01 -4.65895804E-01  7.13163419E+00
  12   12   12     I    53  --   2.72673046E+02  5.30724022E+01  5.31974374E-01  7.03599605E+00
  13   13   13     I    53  --   3.21089046E+02  5.12173647E+01  1.00600963E-01  7.12938198E+00
  14   14   14     I    53  --   3.06934125E+02  5.12672756E+01  1.17870951E-01  7.14432230E+00
  15   15   15     I    53  --   3.00393269E+02  5.12517304E+01  1.64172704E-01  7.14085834E+00
  16   16   16     I    53  --   3.04849048E+02  5.40327103E+01  1.49483558E-01  7.14799924E+00
  17   17   17     I    53  --   3.01690475E+02  5.13975457E+01  1.74518430E-01  7.11858946E+00
  18   18   18     I    53  --   3.05194331E+02  5.28639038E+01 -7.29872331E-02  7.07954102E+00
  19   19   19     I    53  --   3.01269477E+02  5.15610921E+01 -3.14415459E-01  7.22202977E+00
  20   20   20     I    53  --   3.14647995E+02  5.17419341E+01  1.72957100E-01  7.14758840E+00
  21   21   21     I    53  --   2.87475143E+02  5.11901821E+01 -8.80010781E-02  7.07055706E+00
  22   22   22     I    53  --   2.82386128E+02  5.12803702E+01  5.70554894E-03  7.12191843E+00
  23   23   23     I    53  --   2.87918886E+02  5.13170382E+01 -7.52042191E-03  7.07265148E+00
  24   24   24     I    53  --   2.66256003E+02  5.12117188E+01  9.75482153E-02  7.06893540E+00
  25   25   25     I    53  --   3.10236587E+02  5.11935636E+01  1.58732171E-01  7.12838311E+00
  26   26   26     I    53  --   3.10596495E+02  5.15536016E+01  1.85462661E-01  7.13302825E+00
  27   27   27     I    53  --   2.93389407E+02  5.18007913E+01  1.44807552E-01  7.13791550E+00
  28   28   28     I    53  --   3.05494774E+02  5.12323396E+01 -1.57027734E-01  7.12752861E+00
  29   29   29     Au   79  --   1.70623673E+02  7.33790733E+01 -7.16092153E-01  1.89149394E+01
  30   30   30     Au   79  --   1.76947673E+02  7.73092586E+01 -7.66987677E-01  1.89230590E+01
  31   31   31     Au   79  --   1.76141392E+02  7.44970502E+01 -1.02437019E+00  1.87593560E+01
  32   32   32     Au   79  --   1.73832738E+02  7.91855361E+01 -9.38264092E-01  1.89334824E+01
  33   33   33     Hg   80  --   2.00946588E+02  7.63127424E+01 -2.99497757E-01  1.96936739E+01
  34   34   34     Hg   80  --   1.96815225E+02  7.35727427E+01 -3.24595494E-01  1.97049431E+01
  35   35   35     Hg   80  --   2.08884442E+02  7.63965425E+01 -3.32586256E-01  1.97008023E+01
  36   36   36     Hg   80  --   2.06939607E+02  7.33938162E+01 -3.37812563E-01  1.97067862E+01
  37   37   37     Hg   80  --   2.08011593E+02  8.55332428E+01 -3.31969312E-01  1.97106421E+01
  38   38   38     Hg   80  --   1.99734631E+02  8.16996369E+01 -3.14309358E-01  1.97067932E+01
------------------------------------------------------------------------------------------------
  Sum                            9.90926849E+03  2.15255758E+03 -6.63876731E-11  4.06000000E+02
```

critic2 took 22.9 s, reading the grids included, with 16 threads (Intel(R) Xeon(R) Processor).

| Element | Valence | Mean N | Hirshfeld charge (e) | Bader charge (e) |
| --- | --- | --- | --- | --- |
| Sr | 10 | 9.784 | +0.216 | +1.543 |
| Cu | 11 | 10.902 | +0.098 | +0.374 |
| Hg | 20 | 19.704 | +0.296 | +0.445 |
| Au | 19 | 18.883 | +0.117 | +0.005 |
| I | 7 | 7.120 | -0.120 | -0.272 |

The nominal charges are oxidation states that were assumed with the composition, and not calculated, so they need not be this structure's. Against them the mean Bader charges are Sr +1.54 for +2 (77%), Cu +0.37 for +2 (19%), Hg +0.45 for +2 (22%), Au +0.01 for +1 (1%) and I -0.27 for -1 (27%).

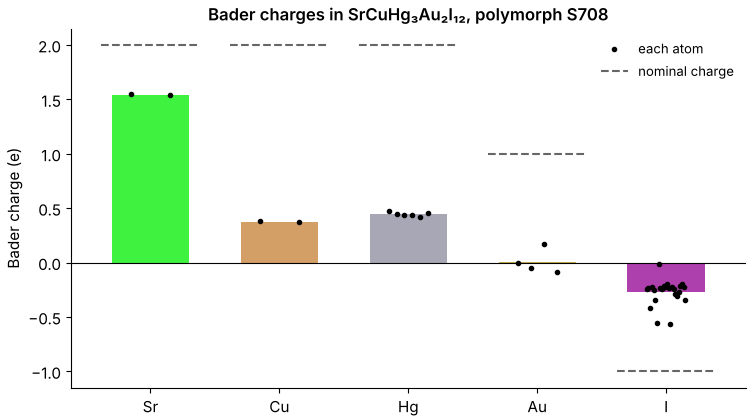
The Bader charge of each atom (dots) and each element's mean (bars), with the assumed nominal charges (dashed).

Neighbours are pairs with no third atom in the sphere that they span, and within 1.2 times either atom's nearest distance, with each distance scaled by the two covalent radii. A contact with under a fifth of the density of the densest one between the same elements is left out, as is one whose line dips twice. Along each pair's straight line the density of all electrons was interpolated, and its least value found. That lies close to the bond critical point of an unbent bond. It is low where closed shells touch, and higher where electrons are shared. Its place divides the distance into two radii.

| Pair | Distance (Å) | In the cell | Least density (e/Å³) | First radius (Å) | Second radius (Å) |
| --- | --- | --- | --- | --- | --- |
| Au4–I18 | 2.584 | 1 | 0.561 | 1.27 | 1.32 |
| Au4–I8 | 2.595 | 1 | 0.550 | 1.27 | 1.32 |
| Au2–I8 | 2.597 | 1 | 0.548 | 1.27 | 1.32 |
| Au2–I20 | 2.599 | 1 | 0.539 | 1.27 | 1.33 |
| Au1–I6 | 2.622 | 1 | 0.521 | 1.28 | 1.34 |
| Au3–I2 | 2.651 | 1 | 0.511 | 1.30 | 1.35 |
| Au3–I14 | 2.667 | 1 | 0.498 | 1.31 | 1.36 |
| Au3–I17 | 2.668 | 1 | 0.495 | 1.31 | 1.36 |
| Au1–I19 | 2.669 | 1 | 0.478 | 1.31 | 1.36 |
| Au3–I5 | 2.687 | 1 | 0.481 | 1.32 | 1.37 |
| Hg3–I11 | 2.637 | 1 | 0.520 | 1.29 | 1.34 |
| Hg3–I22 | 2.641 | 1 | 0.517 | 1.29 | 1.35 |
| Hg2–I4 | 2.647 | 1 | 0.509 | 1.30 | 1.35 |
| Hg5–I1 | 2.647 | 1 | 0.513 | 1.30 | 1.35 |
| Hg5–I16 | 2.655 | 1 | 0.503 | 1.30 | 1.35 |
| Hg4–I12 | 2.656 | 1 | 0.503 | 1.30 | 1.35 |
| Hg4–I9 | 2.657 | 1 | 0.500 | 1.30 | 1.36 |
| Hg2–I13 | 2.663 | 1 | 0.498 | 1.30 | 1.36 |
| Hg6–I23 | 2.672 | 1 | 0.487 | 1.31 | 1.36 |
| Hg1–I21 | 2.678 | 1 | 0.483 | 1.31 | 1.37 |
| Hg6–I10 | 2.678 | 1 | 0.481 | 1.31 | 1.37 |
| Hg1–I24 | 2.688 | 1 | 0.473 | 1.32 | 1.37 |
| Hg6–I13 | 3.178 | 1 | 0.192 | 1.49 | 1.68 |
| Hg4–I21 | 3.213 | 1 | 0.179 | 1.51 | 1.70 |
| Cu1–I3 | 2.554 | 1 | 0.406 | 1.12 | 1.43 |
| Cu2–I15 | 2.568 | 1 | 0.400 | 1.10 | 1.46 |
| Cu1–I7 | 2.575 | 1 | 0.389 | 1.13 | 1.44 |
| Cu2–I3 | 2.624 | 1 | 0.360 | 1.13 | 1.50 |
| Cu2–I20 | 2.635 | 1 | 0.350 | 1.13 | 1.50 |
| Cu1–I19 | 2.647 | 1 | 0.334 | 1.14 | 1.51 |
| Cu1–Au1 | 2.658 | 1 | 0.291 | 1.20 | 1.46 |
| Cu2–Au2 | 2.694 | 1 | 0.284 | 1.21 | 1.48 |
| Cu1–Au2 | 2.698 | 1 | 0.269 | 1.21 | 1.48 |
| Cu1–Cu2 | 2.527 | 1 | 0.269 | 1.26 | 1.26 |
| Au1–Au4 | 2.977 | 1 | 0.228 | 1.49 | 1.49 |
| Sr1–I15 | 3.211 | 1 | 0.161 | 1.44 | 1.77 |
| Sr2–I18 | 3.253 | 1 | 0.141 | 1.46 | 1.79 |
| Sr2–I7 | 3.255 | 1 | 0.143 | 1.46 | 1.79 |
| Sr2–I20 | 3.306 | 1 | 0.131 | 1.49 | 1.82 |
| Sr1–I3 | 3.314 | 1 | 0.129 | 1.49 | 1.82 |
| Sr2–I6 | 3.322 | 1 | 0.128 | 1.46 | 1.86 |
| Sr2–I19 | 3.361 | 1 | 0.116 | 1.51 | 1.85 |
| Sr1–I2 | 3.365 | 1 | 0.119 | 1.48 | 1.88 |
| Sr1–I14 | 3.389 | 1 | 0.113 | 1.49 | 1.90 |
| Sr1–I17 | 3.414 | 1 | 0.105 | 1.50 | 1.91 |
| Sr2–I24 | 3.448 | 1 | 0.094 | 1.55 | 1.90 |
| Sr1–I5 | 3.469 | 1 | 0.097 | 1.53 | 1.94 |
| Sr1–I7 | 3.517 | 1 | 0.082 | 1.55 | 1.97 |
| Sr2–Au4 | 3.310 | 1 | 0.104 | 1.52 | 1.79 |
| Sr1–Cu2 | 3.542 | 1 | 0.062 | 1.66 | 1.88 |

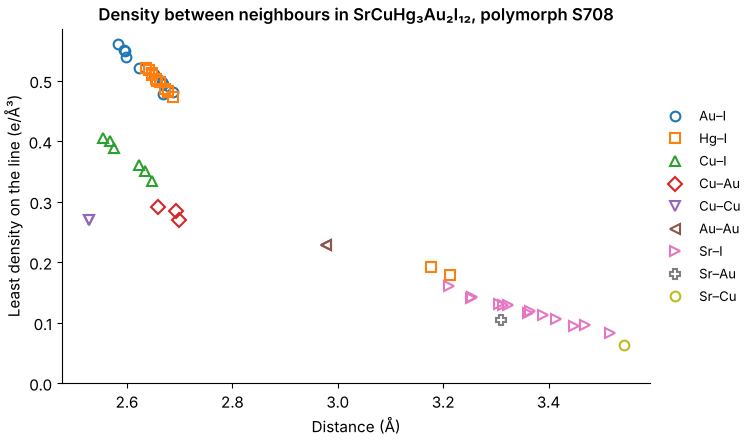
The least electron density on the straight line between each pair of neighbours, against their distance.

This is the density in e/Å³ along the densest contact of each pair of elements, against the share of the way from the first atom to the second.

| Share | Au–I, 2.58 Å | Hg–I, 2.64 Å | Cu–I, 2.55 Å | Cu–Au, 2.66 Å | Cu–Cu, 2.53 Å | Au–Au, 2.98 Å | Sr–I, 3.21 Å | Sr–Au, 3.31 Å | Sr–Cu, 3.54 Å |
| --- | --- | --- | --- | --- | --- | --- | --- | --- | --- |
| 0.15 | 27.7 | 26 | 21.2 | 18.6 | 21.6 | 17.3 | 5.63 | 5.11 | 4.21 |
| 0.20 | 11.4 | 11.2 | 7.31 | 6.15 | 7.63 | 7.3 | 2.73 | 2.54 | 2.11 |
| 0.25 | 5.21 | 4.98 | 2.58 | 2.15 | 2.76 | 3.11 | 1.43 | 1.28 | 0.962 |
| 0.30 | 2.4 | 2.23 | 1.08 | 0.905 | 1.16 | 1.39 | 0.681 | 0.583 | 0.398 |
| 0.35 | 1.23 | 1.13 | 0.589 | 0.48 | 0.602 | 0.684 | 0.327 | 0.262 | 0.167 |
| 0.40 | 0.762 | 0.704 | 0.431 | 0.327 | 0.38 | 0.384 | 0.191 | 0.138 | 0.0861 |
| 0.45 | 0.592 | 0.548 | 0.408 | 0.291 | 0.292 | 0.261 | 0.161 | 0.104 | 0.0637 |
| 0.50 | 0.563 | 0.522 | 0.455 | 0.32 | 0.269 | 0.228 | 0.187 | 0.116 | 0.0651 |
| 0.55 | 0.615 | 0.572 | 0.553 | 0.421 | 0.288 | 0.264 | 0.256 | 0.164 | 0.0785 |
| 0.60 | 0.74 | 0.691 | 0.715 | 0.653 | 0.373 | 0.39 | 0.369 | 0.259 | 0.105 |
| 0.65 | 0.979 | 0.916 | 0.995 | 1.16 | 0.594 | 0.691 | 0.544 | 0.451 | 0.154 |
| 0.70 | 1.57 | 1.45 | 1.64 | 2.29 | 1.16 | 1.39 | 0.82 | 0.888 | 0.258 |
| 0.75 | 3.52 | 3.19 | 3.73 | 4.87 | 2.77 | 3.1 | 1.41 | 1.99 | 0.552 |
| 0.80 | 10.4 | 9.5 | 10.9 | 10.5 | 7.68 | 7.27 | 3.65 | 4.95 | 1.58 |
| 0.85 | 28.2 | 26.8 | 28.9 | 24.8 | 21.7 | 17.3 | 14 | 12.8 | 6.2 |

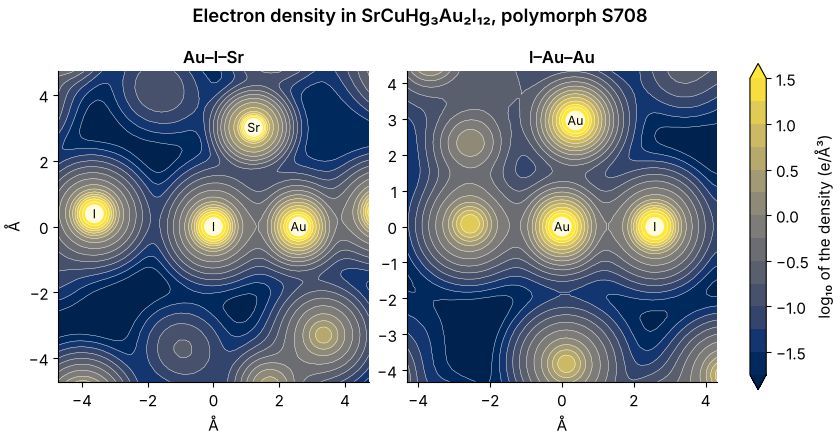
The density of all electrons in planes through Au–I–Sr and I–Au–Au, with contours a quarter of a decade apart. Atoms within 0.35 Å of a plane are labelled.

The electron localisation function, ELF, is near 1 where electrons pair, 0.5 in a uniform gas, and near 0 between closed shells. It was found from the smooth valence orbitals on a grid of 54×84×90 points, so it is only qualitative near a nucleus, and means nothing inside the cores. These are its values along the same lines.

| Share | Au–I | Hg–I | Cu–I | Cu–Au | Cu–Cu | Au–Au | Sr–I | Sr–Au | Sr–Cu |
| --- | --- | --- | --- | --- | --- | --- | --- | --- | --- |
| 0.25 | 0.54 | 0.51 | 0.15 | 0.19 | 0.18 | 0.54 | 0.86 | 0.86 | 0.83 |
| 0.30 | 0.42 | 0.40 | 0.18 | 0.20 | 0.22 | 0.45 | 0.72 | 0.73 | 0.59 |
| 0.35 | 0.30 | 0.30 | 0.15 | 0.16 | 0.21 | 0.35 | 0.34 | 0.34 | 0.18 |
| 0.40 | 0.25 | 0.27 | 0.20 | 0.16 | 0.20 | 0.26 | 0.12 | 0.08 | 0.04 |
| 0.45 | 0.32 | 0.34 | 0.37 | 0.20 | 0.21 | 0.18 | 0.13 | 0.06 | 0.03 |
| 0.50 | 0.50 | 0.52 | 0.59 | 0.24 | 0.22 | 0.15 | 0.40 | 0.15 | 0.07 |
| 0.55 | 0.68 | 0.69 | 0.74 | 0.29 | 0.20 | 0.20 | 0.72 | 0.31 | 0.13 |
| 0.60 | 0.77 | 0.77 | 0.81 | 0.34 | 0.18 | 0.28 | 0.83 | 0.39 | 0.17 |
| 0.65 | 0.79 | 0.79 | 0.82 | 0.41 | 0.19 | 0.36 | 0.87 | 0.40 | 0.19 |
| 0.70 | 0.77 | 0.77 | 0.80 | 0.50 | 0.21 | 0.45 | 0.87 | 0.43 | 0.18 |
| 0.75 | 0.72 | 0.71 | 0.76 | 0.58 | 0.18 | 0.54 | 0.86 | 0.50 | 0.20 |

| Pair | Mean ELF where the density is least |
| --- | --- |
| Au–I | 0.47 |
| Hg–I | 0.43 |
| Cu–I | 0.29 |
| Cu–Au | 0.19 |
| Cu–Cu | 0.22 |
| Au–Au | 0.15 |
| Sr–I | 0.09 |
| Sr–Au | 0.07 |
| Sr–Cu | 0.04 |

Its maxima above 0.6 that lie over 0.45 Å from every nucleus mark bonding pairs, lone pairs, or the closed outer shell of an anion or a cation. One this close to a heavy atom can lie inside its core. In a void with almost no density the function is unreliable. Those over 0.5 Å beyond the nearest atom's covalent radius aren't listed. This is the highest beside each site.

| Nearest site | ELF | Fractional position | Distance (Å) | Next nearest | Its distance (Å) |
| --- | --- | --- | --- | --- | --- |
| I8 | 0.94 | 0.296 0.690 0.522 | 0.98 | Au2 | 2.98 |
| I2 | 0.93 | 0.722 0.024 0.056 | 1.02 | Au3 | 2.93 |
| I5 | 0.93 | 0.630 0.262 0.256 | 0.95 | Au3 | 3.01 |
| I14 | 0.93 | 0.389 0.024 0.056 | 0.97 | Au3 | 2.95 |
| I17 | 0.93 | 0.296 0.250 0.256 | 1.00 | I18 | 2.89 |
| I19 | 0.93 | 0.556 0.798 0.144 | 0.95 | Cu1 | 2.98 |
| I18 | 0.92 | 0.426 0.381 0.333 | 0.95 | Au4 | 2.97 |
| I9 | 0.92 | 0.111 0.333 0.967 | 0.97 | Hg4 | 3.00 |
| I13 | 0.92 | 0.315 0.036 0.522 | 0.95 | Hg2 | 2.96 |
| I20 | 0.92 | 0.926 0.607 0.589 | 0.97 | Cu2 | 2.93 |
| I11 | 0.92 | 0.000 0.738 0.667 | 0.98 | Hg3 | 3.01 |
| I22 | 0.92 | 0.574 0.929 0.933 | 1.03 | Hg3 | 2.99 |
| I1 | 0.92 | 0.833 0.024 0.544 | 1.00 | Hg5 | 3.02 |
| I4 | 0.92 | 0.907 0.238 0.767 | 0.95 | Hg2 | 3.01 |
| I21 | 0.92 | 0.667 0.488 0.789 | 1.03 | Hg1 | 3.01 |
| I24 | 0.92 | 0.111 0.607 0.033 | 0.97 | Hg4 | 2.94 |
| I12 | 0.92 | 0.778 0.655 0.067 | 0.97 | Hg4 | 3.04 |
| I16 | 0.92 | 0.444 0.262 0.756 | 1.02 | Hg5 | 3.08 |
| I6 | 0.92 | 0.815 0.417 0.289 | 0.99 | Au1 | 3.00 |
| I23 | 0.92 | 0.500 0.738 0.667 | 0.97 | Hg6 | 3.08 |
| I10 | 0.92 | 0.148 0.000 0.900 | 0.98 | Hg6 | 3.07 |
| I3 | 0.91 | 0.556 0.893 0.456 | 0.96 | Cu1 | 3.01 |
| I7 | 0.91 | 0.963 0.833 0.122 | 0.92 | Cu1 | 2.79 |
| I15 | 0.91 | 0.222 0.881 0.378 | 0.99 | Cu2 | 2.96 |
| Sr1 | 0.89 | 0.944 0.083 0.256 | 0.71 | I3 | 2.95 |
| Sr2 | 0.89 | 0.204 0.607 0.256 | 0.70 | I24 | 2.95 |
| Au3 | 0.65 | 0.519 0.202 0.133 | 0.49 | I17 | 2.32 |
| Au4 | 0.64 | 0.278 0.500 0.500 | 0.52 | I8 | 2.29 |
| Au2 | 0.63 | 0.593 0.631 0.489 | 0.52 | I8 | 2.31 |
| Au1 | 0.63 | 0.667 0.583 0.289 | 0.47 | I6 | 2.31 |

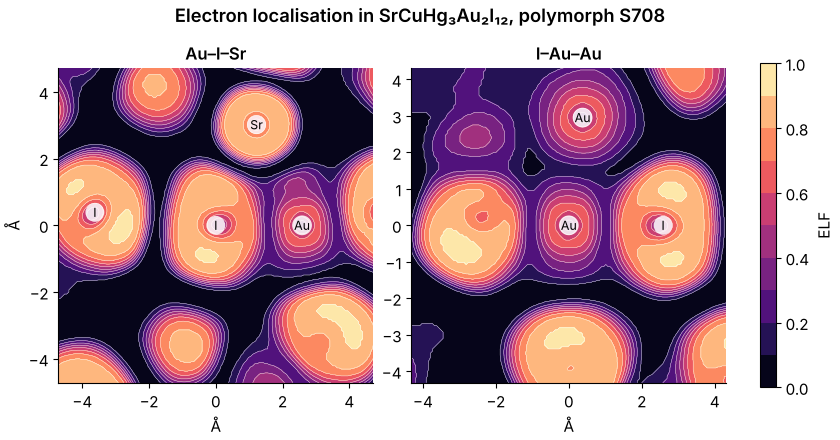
The electron localisation function of the valence electrons in planes through Au–I–Sr and I–Au–Au. Atoms within 0.35 Å of a plane are labelled, and values inside their cores mean nothing. Any specks or ragged edges where the density is low are numerical noise.

VASP averages an electron's electrostatic energy in the smooth density over a small sphere round each nucleus. Between atoms of one element, a lower energy tends to bind the core electrons more tightly. It isn't a core level, which also feels exchange and correlation, and the true shape of the atom's own shells inside its sphere. So calculated core levels can split by more or less. These are VASP's values in eV, with the atoms in order of atomic number.

```
 average (electrostatic) potential at core
       1 -61.1803       2 -61.0810       3 -63.4461       4 -63.5694       5 -97.9294
       6 -98.1745       7 -97.8661       8 -97.9253       9 -98.2391      10 -97.9658
      11 -97.8534      12 -98.4542      13 -98.0811      14 -98.0914      15 -98.0620
      16 -98.0229      17 -98.1200      18 -98.1749      19 -97.0649      20 -97.9550
      21 -98.3619      22 -98.0363      23 -98.1927      24 -98.3225      25 -98.1496
      26 -98.1326      27 -98.1247      28 -98.2245      29 -96.3598      30 -96.4804
      31 -98.0998      32 -96.4756      33 -98.4841      34 -98.3515      35 -98.4436
      36 -98.3967      37 -98.2733      38 -98.4057
```

| Site | Energy at the core (eV) | Below the element's mean (eV) | Madelung potential of the Bader charges (V) | Of the nominal charges (V) |
| --- | --- | --- | --- | --- |
| Sr1 | -63.446 | -0.06 | -7.85 | -13.29 |
| Sr2 | -63.569 | +0.06 | -7.71 | -8.70 |
| Cu1 | -61.180 | +0.05 | -2.37 | -4.43 |
| Cu2 | -61.081 | -0.05 | -2.03 | -5.60 |
| Hg1 | -98.484 | +0.09 | -3.14 | -13.93 |
| Hg2 | -98.352 | -0.04 | -3.36 | -13.03 |
| Hg3 | -98.444 | +0.05 | -2.96 | -11.70 |
| Hg4 | -98.397 | 0.00 | -2.97 | -14.10 |
| Hg5 | -98.273 | -0.12 | -3.25 | -13.11 |
| Hg6 | -98.406 | +0.01 | -3.14 | -12.06 |
| Au1 | -96.360 | -0.49 | -0.05 | -0.11 |
| Au2 | -96.480 | -0.37 | +0.22 | +0.90 |
| Au3 | -98.100 | +1.25 | -2.00 | -13.86 |
| Au4 | -96.476 | -0.38 | +0.73 | -3.59 |
| I1 | -97.929 | -0.13 | +1.82 | +8.22 |
| I2 | -98.174 | +0.11 | +1.68 | +2.53 |
| I3 | -97.866 | -0.20 | +3.66 | +12.38 |
| I4 | -97.925 | -0.14 | +1.07 | +6.08 |
| I5 | -98.239 | +0.18 | +2.14 | +3.93 |
| I6 | -97.966 | -0.10 | +2.84 | +9.47 |
| I7 | -97.853 | -0.21 | +5.55 | +12.31 |
| I8 | -98.454 | +0.39 | -0.85 | +8.27 |
| I9 | -98.081 | +0.02 | +1.69 | +4.99 |
| I10 | -98.091 | +0.03 | +1.61 | +7.53 |
| I11 | -98.062 | 0.00 | +1.41 | +8.99 |
| I12 | -98.023 | -0.04 | +1.91 | +9.47 |
| I13 | -98.120 | +0.06 | +1.14 | +8.15 |
| I14 | -98.175 | +0.11 | +1.59 | +1.62 |
| I15 | -97.065 | -1.00 | +4.14 | +8.43 |
| I16 | -97.955 | -0.11 | +0.87 | +7.11 |
| I17 | -98.362 | +0.30 | +2.30 | +3.73 |
| I18 | -98.036 | -0.03 | +2.38 | +8.16 |
| I19 | -98.193 | +0.13 | +2.75 | +11.13 |
| I20 | -98.323 | +0.26 | +2.48 | +12.25 |
| I21 | -98.150 | +0.09 | +1.13 | +5.42 |
| I22 | -98.133 | +0.07 | +1.38 | +7.54 |
| I23 | -98.125 | +0.06 | +1.70 | +10.45 |
| I24 | -98.225 | +0.16 | +3.54 | +9.53 |

The Madelung potentials are Ewald sums over point charges at the other nuclei. A higher one binds electrons more tightly, but it leaves out the atom's own charge and the shapes of its neighbours, so it need not follow small shifts. Their energy, E = ½ Σ qV, is -0.67 eV per atom with the Bader charges and -5.58 with the nominal ones.

## Thermal expansion and heat capacity of polymorph S708

The phonons here are calculated in the learned interatomic potential that was used for the structure search.

A harmonic crystal doesn't expand. A real one does because its frequencies change with strain, so that straining it can lower the phonons' free energy at the cost of some elastic energy. Two routes are taken. The first expands to first order about the static structure, which gives every direction. The second finds the least of the free energy over several volumes, which also gives the bulk modulus against temperature, but it keeps the static shape of the cell at each volume. Neither includes the change of frequency that the phonons' own amplitudes bring.

### Polymorph S708

The structure (P1, 38 atoms) was taken from DFT and relaxed again in the learned potential, since phonons need a structure at rest in the forces that are used. Its volume went from 38.642 to 37.564 Å³ per atom, a change of −2.8%, and the furthest that an atom moved within the cell was 0.162 Å. The conventional cell is then a = 8.588, b = 13.371 and c = 14.352 Å, with α = 114.7°, β = 106.0° and γ = 89.9°.

The force constants come from moving each of the 38 atoms of the primitive cell by ±0.02 Å along three axes, in a supercell of 190 atoms whose shortest repeat is 19.1 Å. On a mesh of 10×6×6 wave vectors, which avoids Γ, the frequencies reach 6.42 THz and average 2.35 THz. As interpolated, the lowest is imaginary, at 0.01i THz, and the 0.03% of the modes that are imaginary or under 0.1 THz are left out of every sum.

The mesh's modes are spread as follows, per atom of the crystal. Each mode is divided among the elements by their shares of its kinetic energy.

| Frequency (THz) | All | Cu | Sr | I | Au | Hg |
| --- | --- | --- | --- | --- | --- | --- |
| 0.00 to 0.21 | 0.0111 | 0.0003 | 0.0003 | 0.0060 | 0.0014 | 0.0031 |
| 0.21 to 0.43 | 0.0991 | 0.0041 | 0.0024 | 0.0434 | 0.0087 | 0.0406 |
| 0.43 to 0.64 | 0.2080 | 0.0077 | 0.0042 | 0.0789 | 0.0191 | 0.0981 |
| 0.64 to 0.86 | 0.2447 | 0.0110 | 0.0056 | 0.1013 | 0.0409 | 0.0859 |
| 0.86 to 1.07 | 0.2601 | 0.0084 | 0.0053 | 0.1431 | 0.0514 | 0.0519 |
| 1.07 to 1.29 | 0.2431 | 0.0060 | 0.0055 | 0.1684 | 0.0195 | 0.0437 |
| 1.29 to 1.50 | 0.2393 | 0.0040 | 0.0055 | 0.1803 | 0.0176 | 0.0318 |
| 1.50 to 1.71 | 0.2398 | 0.0075 | 0.0053 | 0.1826 | 0.0240 | 0.0203 |
| 1.71 to 1.93 | 0.1795 | 0.0036 | 0.0073 | 0.1289 | 0.0320 | 0.0076 |
| 1.93 to 2.14 | 0.1509 | 0.0023 | 0.0051 | 0.1342 | 0.0051 | 0.0041 |
| 2.14 to 2.36 | 0.1007 | 0.0024 | 0.0031 | 0.0812 | 0.0125 | 0.0015 |
| 2.36 to 2.57 | 0.0497 | 0.0061 | 0.0019 | 0.0379 | 0.0036 | 0.0002 |
| 2.57 to 2.78 | 0.0526 | 0.0054 | 0.0016 | 0.0427 | 0.0028 | 0.0002 |
| 2.78 to 3.00 | 0.0332 | 0.0016 | 0.0028 | 0.0273 | 0.0015 | 0.0000 |
| 3.00 to 3.21 | 0.0721 | 0.0119 | 0.0187 | 0.0392 | 0.0022 | 0.0001 |
| 3.21 to 3.43 | 0.0263 | 0.0021 | 0.0118 | 0.0119 | 0.0004 | 0.0001 |
| 3.43 to 3.64 | 0.0137 | 0.0007 | 0.0079 | 0.0050 | 0.0001 | 0.0000 |
| 3.64 to 3.86 | 0.0436 | 0.0008 | 0.0234 | 0.0191 | 0.0002 | 0.0000 |
| 3.86 to 4.07 | 0.1006 | 0.0069 | 0.0172 | 0.0760 | 0.0004 | 0.0001 |
| 4.07 to 4.28 | 0.0892 | 0.0011 | 0.0150 | 0.0726 | 0.0002 | 0.0002 |
| 4.28 to 4.50 | 0.1213 | 0.0101 | 0.0023 | 0.1083 | 0.0004 | 0.0002 |
| 4.50 to 4.71 | 0.0526 | 0.0152 | 0.0032 | 0.0331 | 0.0011 | 0.0000 |
| 4.71 to 4.93 | 0.0263 | 0.0064 | 0.0008 | 0.0188 | 0.0003 | 0.0000 |
| 4.93 to 5.14 | 0.0263 | 0.0125 | 0.0009 | 0.0125 | 0.0005 | 0.0000 |
| 5.35 to 5.57 | 0.0263 | 0.0054 | 0.0001 | 0.0117 | 0.0091 | 0.0000 |
| 5.57 to 5.78 | 0.0263 | 0.0000 | 0.0001 | 0.0111 | 0.0151 | 0.0000 |
| 5.78 to 6.00 | 0.1053 | 0.0136 | 0.0001 | 0.0441 | 0.0195 | 0.0280 |
| 6.00 to 6.21 | 0.0789 | 0.0003 | 0.0002 | 0.0373 | 0.0129 | 0.0283 |
| 6.21 to 6.43 | 0.0789 | 0.0005 | 0.0001 | 0.0378 | 0.0131 | 0.0275 |

#### Heat capacity and entropy

With x = hν/kT, a mode adds k·x²eˣ/(eˣ − 1)² to the heat capacity, k[x/(eˣ − 1) − ln(1 − e⁻ˣ)] to the entropy, and hν/2 + kT ln(1 − e⁻ˣ) to the free energy. These are averaged over the mesh, and given per atom. The mean square frequency is 8.55 THz², which corresponds to a Debye temperature of (h/k)·√(5⟨ν²⟩/3) = 181 K.

| T (K) | Free energy (meV) | Energy (meV) | Entropy (k) | Cv (k) | Cv (J/(g K)) |
| --- | --- | --- | --- | --- | --- |
| 0 | 14.55 | 14.55 | 0.0000 | 0.0000 | 0.0000 |
| 30 | 13.32 | 16.42 | 1.2009 | 1.4970 | 0.0886 |
| 40 | 12.07 | 17.85 | 1.6759 | 1.8038 | 0.1067 |
| 50 | 10.44 | 19.51 | 2.1042 | 2.0330 | 0.1203 |
| 75 | 4.90 | 24.33 | 3.0067 | 2.4058 | 0.1424 |
| 100 | −2.38 | 29.76 | 3.7297 | 2.6113 | 0.1545 |
| 125 | −11.08 | 35.52 | 4.3263 | 2.7304 | 0.1616 |
| 150 | −20.96 | 41.49 | 4.8311 | 2.8037 | 0.1659 |
| 200 | −43.62 | 53.76 | 5.6501 | 2.8837 | 0.1706 |
| 250 | −69.41 | 66.28 | 6.2984 | 2.9235 | 0.1730 |
| 300 | −97.73 | 78.93 | 6.8335 | 2.9459 | 0.1743 |
| 350 | −128.18 | 91.65 | 7.2887 | 2.9597 | 0.1751 |
| 400 | −160.45 | 104.43 | 7.6846 | 2.9687 | 0.1757 |
| 450 | −194.33 | 117.23 | 8.0346 | 2.9750 | 0.1760 |
| 500 | −229.64 | 130.06 | 8.3483 | 2.9795 | 0.1763 |
| 600 | −303.99 | 155.76 | 8.8921 | 2.9854 | 0.1767 |
| 700 | −382.65 | 181.51 | 9.3526 | 2.9890 | 0.1769 |
| 800 | −465.01 | 207.28 | 9.7519 | 2.9913 | 0.1770 |
| 900 | −550.59 | 233.06 | 10.1043 | 2.9929 | 0.1771 |
| 1000 | −639.05 | 258.86 | 10.4197 | 2.9941 | 0.1772 |

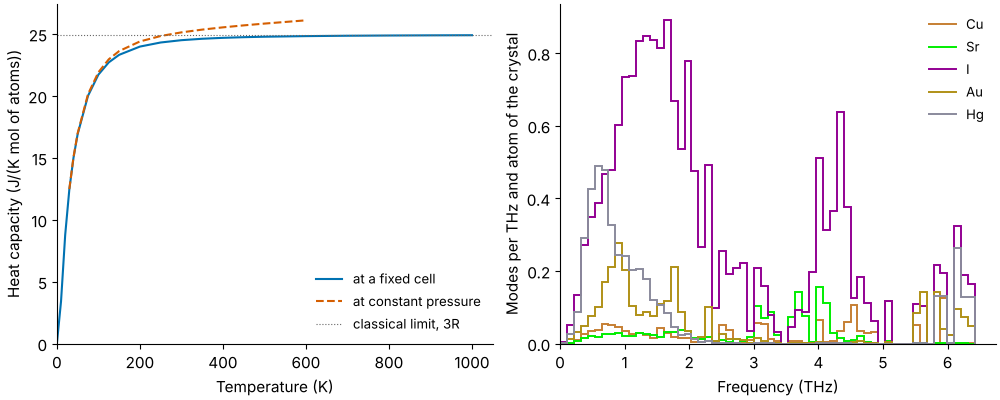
The lattice's heat capacity in S708 (left), and the density of the phonons from which it comes, divided among the elements by their shares of each mode's kinetic energy (right). The curve at constant pressure ends before the strain from warming passes 1.7% in the mean or 3% in one direction.

#### Stiffness

The cell was strained by ±0.6% in each of the six Voigt directions, with shears as engineering strains, and its atoms were relaxed each time. x, y and z are the Cartesian axes in which the conventional cell's unit vectors are a = (−1.000, 0.000, −0.001), b = (−0.003, −1.000, 0.000), c = (0.275, 0.417, 0.867). Stresses are in GPa, and positive in tension.

| Strain | xx | yy | zz | yz | xz | xy | Energy (meV/atom) | Largest shift (Å) |
| --- | --- | --- | --- | --- | --- | --- | --- | --- |
| +xx | 0.162 | 0.044 | 0.035 | −0.002 | 0.003 | −0.004 | 0.116 | 0.033 |
| −xx | −0.175 | −0.047 | −0.038 | 0.001 | −0.003 | 0.004 | 0.123 | 0.031 |
| +yy | 0.044 | 0.108 | 0.056 | 0.001 | 0.003 | −0.016 | 0.077 | 0.021 |
| −yy | −0.048 | −0.115 | −0.062 | −0.002 | −0.002 | 0.018 | 0.082 | 0.021 |
| +zz | 0.035 | 0.057 | 0.077 | 0.000 | −0.004 | 0.001 | 0.055 | 0.026 |
| −zz | −0.038 | −0.061 | −0.084 | 0.000 | 0.006 | −0.001 | 0.060 | 0.023 |
| +yz | −0.002 | 0.000 | 0.000 | 0.033 | −0.007 | 0.007 | 0.025 | 0.022 |
| −yz | 0.001 | −0.003 | 0.000 | −0.034 | 0.007 | −0.007 | 0.024 | 0.022 |
| +xz | 0.003 | 0.002 | −0.005 | −0.007 | 0.010 | 0.000 | 0.009 | 0.018 |
| −xz | −0.003 | −0.003 | 0.005 | 0.006 | −0.009 | 0.000 | 0.008 | 0.018 |
| +xy | −0.004 | −0.018 | 0.000 | 0.007 | 0.000 | 0.033 | 0.025 | 0.017 |
| −xy | 0.004 | 0.016 | −0.001 | −0.007 | 0.000 | −0.033 | 0.025 | 0.017 |

Each column of the stiffness is the difference between two such stresses over 0.012. So C₁₁ = (0.162 − (−0.175))/0.012 = 28.1 GPa. Making the matrix symmetric and giving it the relaxed structure's symmetry changes no entry by more than 0.1 GPa.

| C (GPa) | xx | yy | zz | yz | xz | xy |
| --- | --- | --- | --- | --- | --- | --- |
| xx | 28.1 | 7.6 | 6.0 | −0.2 | 0.5 | −0.7 |
| yy | 7.6 | 18.6 | 9.9 | 0.3 | 0.5 | −2.9 |
| zz | 6.0 | 9.9 | 13.4 | 0.0 | −0.8 | 0.2 |
| yz | −0.2 | 0.3 | 0.0 | 5.6 | −1.1 | 1.1 |
| xz | 0.5 | 0.5 | −0.8 | −1.1 | 1.6 | 0.0 |
| xy | −0.7 | −2.9 | 0.2 | 1.1 | 0.0 | 5.6 |

Its least eigenvalue is 1.0 GPa, so it resists every strain. Its inverse is the compliance S, and one over the sum of S's upper left nine entries is the static bulk modulus under even pressure, 11.0 GPa.

#### Grüneisen parameters

The force constants were calculated again in each of the twelve strained cells. A mode with eigenvector e and angular frequency ω then has γᵢ = −⟨e|∂D/∂εᵢ|e⟩/(2ω²) = −∂ln ω/∂εᵢ, where D is the dynamical matrix, and its volume parameter is the mean of γ along x, y and z. The optical modes at Γ are these. Modes within 0.005 THz share their mean. No separate long-range electric term is added to the phonons, so the splitting of longitudinal from transverse optical modes is missing at Γ and rough near it.

| Mode | THz | Mostly | γ xx | γ yy | γ zz | γ volume |
| --- | --- | --- | --- | --- | --- | --- |
| 4 | 0.32 | I 45% | −0.54 | 0.63 | 0.23 | 0.11 |
| 5 | 0.35 | I 47% | −2.60 | 3.36 | −0.77 | 0.00 |
| 6 | 0.38 | Hg 57% | 0.34 | −0.23 | 1.87 | 0.66 |
| 7 | 0.40 | Hg 56% | −2.82 | 2.26 | 3.51 | 0.98 |
| 8 | 0.47 | I 43% | 1.26 | 2.91 | 2.26 | 2.14 |
| 9 | 0.50 | I 49% | −0.17 | 3.73 | 2.82 | 2.13 |
| 10 | 0.52 | Hg 62% | −1.72 | 3.24 | 1.99 | 1.17 |
| 11 | 0.56 | I 52% | 0.62 | 3.26 | 1.00 | 1.63 |
| 12 | 0.60 | Hg 42% | −1.25 | 0.55 | 2.15 | 0.49 |
| 13 | 0.64 | Hg 48% | 0.18 | 1.78 | 1.21 | 1.06 |
| 14 | 0.65 | Hg 47% | −0.62 | 1.87 | 0.52 | 0.59 |
| 15 | 0.67 | Hg 45% | −0.74 | 1.82 | 0.52 | 0.54 |
| 16 | 0.70 | Hg 51% | 0.43 | 1.89 | 0.89 | 1.07 |
| 17 | 0.73 | Hg 46% | 1.05 | 2.66 | 1.45 | 1.72 |
| 18 | 0.73 | Hg 38% | 1.05 | 2.66 | 1.45 | 1.72 |
| 19 | 0.75 | Hg 33% | −0.29 | 0.63 | 1.32 | 0.55 |
| 20 | 0.78 | I 49% | 1.23 | 2.96 | 1.81 | 2.00 |
| 21 | 0.83 | I 45% | −0.13 | 2.30 | 0.20 | 0.79 |
| 22 | 0.85 | I 61% | 0.49 | 2.48 | 1.44 | 1.47 |
| 23 | 0.87 | Au 40% | −0.36 | 1.21 | 0.10 | 0.32 |
| 24 | 0.87 | I 43% | −0.36 | 1.21 | 0.10 | 0.32 |
| 25 | 0.91 | I 47% | 0.61 | 2.76 | 1.69 | 1.69 |
| 26 | 0.94 | I 62% | 1.05 | 0.97 | 1.66 | 1.23 |
| 27 | 0.97 | I 54% | 0.62 | 2.02 | 1.50 | 1.38 |
| 28 | 0.99 | I 59% | 0.69 | 1.96 | 2.18 | 1.61 |
| 29 | 1.00 | I 65% | 0.21 | 1.83 | 1.20 | 1.08 |
| 30 | 1.04 | I 55% | 0.51 | 1.19 | 1.60 | 1.10 |
| 31 | 1.05 | I 58% | −0.93 | 0.83 | 1.26 | 0.39 |
| 32 | 1.08 | I 73% | 0.79 | 2.13 | 1.97 | 1.63 |
| 33 | 1.10 | I 59% | 0.69 | 1.25 | 0.99 | 0.98 |
| 34 | 1.12 | I 65% | 0.96 | 1.31 | 1.19 | 1.16 |
| 35 | 1.15 | I 57% | 1.15 | 1.79 | 1.72 | 1.55 |
| 36 | 1.15 | I 70% | 1.15 | 1.79 | 1.72 | 1.55 |
| 37 | 1.17 | I 76% | 2.32 | 3.86 | 4.01 | 3.40 |
| 38 | 1.21 | I 82% | 1.62 | 1.99 | 1.92 | 1.84 |
| 39 | 1.22 | I 80% | 1.13 | 1.65 | 1.93 | 1.57 |
| 40 | 1.26 | I 79% | 0.47 | 1.87 | 1.82 | 1.39 |
| 41 | 1.27 | I 65% | 1.60 | 1.11 | 0.86 | 1.19 |
| 42 | 1.29 | I 52% | 2.48 | 1.11 | 0.80 | 1.46 |
| 43 | 1.32 | I 71% | 1.32 | 1.49 | 1.20 | 1.34 |
| 44 | 1.34 | I 69% | 0.84 | 1.71 | 1.26 | 1.27 |
| 45 | 1.35 | I 78% | 1.24 | 2.42 | 2.18 | 1.95 |
| 46 | 1.37 | I 78% | 1.49 | 1.71 | 2.04 | 1.75 |
| 47 | 1.38 | I 78% | 0.75 | 2.01 | 2.09 | 1.62 |
| 48 | 1.42 | I 84% | 1.92 | 1.36 | 1.64 | 1.64 |
| 49 | 1.42 | I 80% | 1.92 | 1.36 | 1.64 | 1.64 |
| 50 | 1.49 | I 81% | 1.25 | 1.27 | 1.97 | 1.50 |
| 51 | 1.52 | I 76% | 1.97 | 1.45 | 1.74 | 1.72 |
| 52 | 1.52 | I 84% | 1.97 | 1.45 | 1.74 | 1.72 |
| 53 | 1.55 | I 63% | 2.03 | 1.01 | 1.09 | 1.38 |
| 54 | 1.58 | I 61% | 0.93 | 1.55 | 1.63 | 1.37 |
| 55 | 1.60 | I 73% | 1.54 | 0.99 | 1.69 | 1.40 |
| 56 | 1.62 | I 85% | 2.53 | 1.76 | 1.80 | 2.03 |
| 57 | 1.63 | I 76% | 0.79 | 1.28 | 1.51 | 1.19 |
| 58 | 1.65 | I 70% | 1.80 | 2.32 | 2.71 | 2.28 |
| 59 | 1.70 | I 85% | 1.46 | 2.16 | 1.84 | 1.82 |
| 60 | 1.72 | I 65% | 0.41 | 0.55 | 1.71 | 0.89 |
| 61 | 1.77 | I 69% | 1.07 | 1.03 | 1.39 | 1.16 |
| 62 | 1.78 | I 59% | 1.38 | 1.35 | 2.33 | 1.69 |
| 63 | 1.80 | I 73% | 0.77 | 1.26 | 1.67 | 1.23 |
| 64 | 1.82 | I 68% | 1.15 | 1.07 | 1.54 | 1.26 |
| 65 | 1.91 | I 69% | 1.08 | 1.73 | 2.21 | 1.67 |
| 66 | 1.97 | I 85% | 1.16 | 1.40 | 2.01 | 1.52 |
| 67 | 1.99 | I 86% | 1.76 | 1.00 | 1.54 | 1.43 |
| 68 | 2.01 | I 87% | 1.58 | 1.17 | 1.72 | 1.49 |
| 69 | 2.04 | I 91% | 1.26 | 1.54 | 1.53 | 1.44 |
| 70 | 2.08 | I 93% | 1.49 | 1.44 | 1.82 | 1.58 |
| 71 | 2.10 | I 94% | 2.15 | 1.27 | 0.99 | 1.47 |
| 72 | 2.16 | I 70% | 1.21 | 1.51 | 0.98 | 1.23 |
| 73 | 2.22 | I 90% | 2.57 | 1.19 | 0.61 | 1.46 |
| 74 | 2.24 | I 91% | 2.10 | 1.12 | 0.97 | 1.40 |
| 75 | 2.29 | I 75% | 1.45 | 1.39 | 1.20 | 1.35 |
| 76 | 2.31 | I 80% | 1.32 | 1.14 | 1.39 | 1.28 |
| 77 | 2.52 | I 76% | 1.30 | 1.88 | 1.63 | 1.60 |
| 78 | 2.67 | I 60% | 0.98 | 1.37 | 1.18 | 1.18 |
| 79 | 2.71 | I 88% | 0.71 | 1.10 | 0.76 | 0.86 |
| 80 | 2.85 | I 93% | 0.81 | 1.12 | 1.15 | 1.02 |
| 81 | 3.03 | I 62% | 0.73 | 0.82 | 0.63 | 0.73 |
| 82 | 3.11 | I 54% | 1.82 | 1.68 | 1.05 | 1.52 |
| 83 | 3.20 | I 61% | 1.41 | 0.42 | 0.68 | 0.84 |
| 84 | 3.30 | Sr 55% | 0.94 | 0.39 | 1.08 | 0.81 |
| 85 | 3.66 | Sr 58% | 2.01 | 1.03 | 0.95 | 1.33 |
| 86 | 3.68 | Sr 58% | 1.60 | 1.01 | 1.00 | 1.20 |
| 87 | 3.87 | I 97% | 0.43 | 0.26 | 0.25 | 0.31 |
| 88 | 4.00 | Sr 47% | 1.05 | 0.23 | 0.23 | 0.50 |
| 89 | 4.03 | I 81% | −0.05 | −0.06 | −0.24 | −0.12 |
| 90 | 4.06 | I 86% | −0.16 | 0.15 | −0.08 | −0.03 |
| 91 | 4.14 | I 71% | 0.26 | 0.42 | 0.08 | 0.25 |
| 92 | 4.18 | I 79% | 0.19 | 0.40 | 0.08 | 0.22 |
| 93 | 4.22 | I 89% | 0.03 | 0.26 | −0.16 | 0.04 |
| 94 | 4.30 | I 98% | −0.18 | 0.00 | −0.19 | −0.12 |
| 95 | 4.31 | I 96% | 0.09 | 0.33 | −0.02 | 0.13 |
| 96 | 4.41 | I 56% | 0.27 | 0.43 | −0.01 | 0.23 |
| 97 | 4.45 | I 98% | 0.09 | 0.49 | 0.00 | 0.19 |
| 98 | 4.50 | I 83% | 1.68 | 1.76 | 1.43 | 1.62 |
| 99 | 4.51 | I 58% | 1.01 | 1.11 | 0.51 | 0.88 |
| 100 | 4.70 | I 86% | 0.05 | 0.92 | 0.55 | 0.51 |
| 101 | 4.87 | I 61% | 0.97 | 0.27 | −0.02 | 0.41 |
| 102 | 5.08 | I 60% | 1.22 | 0.27 | −0.08 | 0.47 |
| 103 | 5.47 | I 44% | −0.16 | 0.06 | −0.38 | −0.16 |
| 104 | 5.66 | Au 58% | 0.36 | 0.17 | 0.10 | 0.21 |
| 105 | 5.85 | I 45% | −0.51 | −0.05 | −0.08 | −0.21 |
| 106 | 5.87 | I 44% | −0.16 | 0.13 | 0.07 | 0.01 |
| 107 | 5.94 | Cu 44% | 0.04 | 0.41 | 0.52 | 0.32 |
| 108 | 5.97 | Hg 46% | −0.40 | −0.24 | −0.45 | −0.36 |
| 109 | 6.08 | Au 50% | 0.64 | 0.19 | 0.01 | 0.28 |
| 110 | 6.16 | Hg 52% | −0.43 | −0.15 | −0.35 | −0.31 |
| 111 | 6.19 | Hg 52% | −0.19 | −0.02 | −0.35 | −0.18 |
| 112 | 6.22 | Hg 52% | −0.08 | 0.08 | −0.25 | −0.08 |
| 113 | 6.25 | I 48% | 0.72 | 0.36 | 0.06 | 0.38 |
| 114 | 6.41 | Hg 52% | −0.10 | 0.33 | −0.12 | 0.04 |

Over the whole mesh, with the branches numbered by frequency at each wave vector:

| Branch | Range (THz) | Mean γ | Its standard deviation | Heat capacity at 300 K (k) | Mostly |
| --- | --- | --- | --- | --- | --- |
| 1 | 0.01i to 0.37 | −4.26 | 6.31 | 0.967 | I 51% |
| 2 | 0.09 to 0.41 | −0.74 | 3.01 | 0.994 | I 47% |
| 3 | 0.15 to 0.44 | 0.01 | 2.39 | 1.000 | Hg 44% |
| 4 | 0.29 to 0.48 | 0.15 | 1.86 | 1.000 | Hg 45% |
| 5 | 0.35 to 0.50 | 0.70 | 1.22 | 1.000 | Hg 49% |
| 6 | 0.38 to 0.53 | 0.52 | 1.65 | 1.000 | Hg 51% |
| 7 | 0.40 to 0.55 | 0.48 | 1.55 | 0.999 | Hg 50% |
| 8 | 0.44 to 0.58 | 1.05 | 1.24 | 0.999 | Hg 46% |
| 9 | 0.49 to 0.60 | 1.05 | 1.26 | 0.999 | Hg 48% |
| 10 | 0.51 to 0.64 | 1.22 | 0.99 | 0.999 | Hg 48% |
| 11 | 0.54 to 0.67 | 1.21 | 0.64 | 0.999 | Hg 44% |
| 12 | 0.57 to 0.69 | 1.33 | 0.79 | 0.999 | Hg 43% |
| 13 | 0.59 to 0.70 | 1.17 | 0.74 | 0.999 | I 40% |
| 14 | 0.63 to 0.73 | 1.20 | 0.82 | 0.999 | I 41% |
| 15 | 0.66 to 0.75 | 1.09 | 0.65 | 0.999 | Hg 40% |
| 16 | 0.68 to 0.77 | 1.16 | 0.67 | 0.999 | I 41% |
| 17 | 0.70 to 0.79 | 1.00 | 0.57 | 0.999 | I 40% |
| 18 | 0.71 to 0.81 | 1.04 | 0.60 | 0.999 | I 40% |
| 19 | 0.73 to 0.83 | 1.16 | 0.49 | 0.999 | I 40% |
| 20 | 0.77 to 0.85 | 1.25 | 0.42 | 0.999 | I 45% |
| 21 | 0.79 to 0.87 | 1.06 | 0.46 | 0.999 | I 46% |
| 22 | 0.82 to 0.89 | 0.90 | 0.49 | 0.998 | I 47% |
| 23 | 0.86 to 0.91 | 0.91 | 0.51 | 0.998 | I 46% |
| 24 | 0.88 to 0.93 | 1.13 | 0.50 | 0.998 | I 50% |
| 25 | 0.90 to 0.95 | 0.94 | 0.51 | 0.998 | I 52% |
| 26 | 0.92 to 0.97 | 1.02 | 0.53 | 0.998 | I 54% |
| 27 | 0.95 to 0.99 | 1.14 | 0.37 | 0.998 | I 55% |
| 28 | 0.97 to 1.01 | 1.21 | 0.36 | 0.998 | I 58% |
| 29 | 0.99 to 1.03 | 1.20 | 0.33 | 0.998 | I 59% |
| 30 | 1.01 to 1.05 | 1.27 | 0.31 | 0.998 | I 60% |
| 31 | 1.03 to 1.07 | 1.42 | 0.30 | 0.998 | I 63% |
| 32 | 1.05 to 1.11 | 1.43 | 0.30 | 0.998 | I 65% |
| 33 | 1.08 to 1.12 | 1.58 | 0.25 | 0.997 | I 67% |
| 34 | 1.10 to 1.15 | 1.49 | 0.26 | 0.997 | I 67% |
| 35 | 1.13 to 1.17 | 1.53 | 0.21 | 0.997 | I 69% |
| 36 | 1.15 to 1.19 | 1.48 | 0.25 | 0.997 | I 69% |
| 37 | 1.17 to 1.22 | 1.58 | 0.29 | 0.997 | I 71% |
| 38 | 1.19 to 1.24 | 1.61 | 0.25 | 0.997 | I 72% |
| 39 | 1.21 to 1.26 | 1.60 | 0.20 | 0.997 | I 71% |
| 40 | 1.23 to 1.29 | 1.54 | 0.20 | 0.997 | I 70% |
| 41 | 1.25 to 1.31 | 1.49 | 0.23 | 0.996 | I 71% |
| 42 | 1.28 to 1.33 | 1.54 | 0.20 | 0.996 | I 71% |
| 43 | 1.31 to 1.35 | 1.50 | 0.22 | 0.996 | I 71% |
| 44 | 1.33 to 1.38 | 1.51 | 0.18 | 0.996 | I 74% |
| 45 | 1.34 to 1.41 | 1.50 | 0.24 | 0.996 | I 75% |
| 46 | 1.37 to 1.43 | 1.54 | 0.17 | 0.996 | I 77% |
| 47 | 1.39 to 1.45 | 1.54 | 0.17 | 0.996 | I 77% |
| 48 | 1.41 to 1.47 | 1.61 | 0.18 | 0.996 | I 78% |
| 49 | 1.43 to 1.51 | 1.58 | 0.20 | 0.995 | I 80% |
| 50 | 1.47 to 1.53 | 1.47 | 0.17 | 0.995 | I 78% |
| 51 | 1.49 to 1.55 | 1.55 | 0.23 | 0.995 | I 76% |
| 52 | 1.51 to 1.58 | 1.49 | 0.25 | 0.995 | I 77% |
| 53 | 1.53 to 1.60 | 1.34 | 0.23 | 0.995 | I 68% |
| 54 | 1.56 to 1.64 | 1.44 | 0.21 | 0.995 | I 77% |
| 55 | 1.59 to 1.66 | 1.48 | 0.25 | 0.994 | I 78% |
| 56 | 1.61 to 1.68 | 1.48 | 0.24 | 0.994 | I 79% |
| 57 | 1.63 to 1.69 | 1.34 | 0.22 | 0.994 | I 77% |
| 58 | 1.65 to 1.71 | 1.34 | 0.26 | 0.994 | I 76% |
| 59 | 1.67 to 1.76 | 1.46 | 0.26 | 0.994 | I 75% |
| 60 | 1.70 to 1.78 | 1.32 | 0.30 | 0.994 | I 71% |
| 61 | 1.75 to 1.80 | 1.09 | 0.26 | 0.993 | I 64% |
| 62 | 1.77 to 1.82 | 1.12 | 0.28 | 0.993 | I 65% |
| 63 | 1.80 to 1.84 | 1.32 | 0.18 | 0.993 | I 76% |
| 64 | 1.82 to 1.87 | 1.34 | 0.19 | 0.993 | I 75% |
| 65 | 1.85 to 1.91 | 1.22 | 0.17 | 0.992 | I 71% |
| 66 | 1.91 to 1.96 | 1.45 | 0.11 | 0.992 | I 88% |
| 67 | 1.94 to 1.99 | 1.43 | 0.12 | 0.992 | I 86% |
| 68 | 1.97 to 2.03 | 1.45 | 0.11 | 0.992 | I 88% |
| 69 | 1.98 to 2.05 | 1.48 | 0.10 | 0.991 | I 89% |
| 70 | 2.01 to 2.08 | 1.59 | 0.11 | 0.991 | I 90% |
| 71 | 2.05 to 2.13 | 1.54 | 0.15 | 0.991 | I 91% |
| 72 | 2.11 to 2.21 | 1.54 | 0.22 | 0.990 | I 89% |
| 73 | 2.21 to 2.28 | 1.04 | 0.45 | 0.989 | I 77% |
| 74 | 2.24 to 2.31 | 1.11 | 0.40 | 0.989 | I 78% |
| 75 | 2.28 to 2.38 | 0.99 | 0.20 | 0.988 | I 79% |
| 76 | 2.30 to 2.54 | 1.16 | 0.23 | 0.988 | I 82% |
| 77 | 2.50 to 2.57 | 1.07 | 0.22 | 0.986 | I 72% |
| 78 | 2.63 to 2.67 | 1.02 | 0.06 | 0.985 | I 77% |
| 79 | 2.68 to 2.72 | 0.86 | 0.08 | 0.985 | I 85% |
| 80 | 2.84 to 2.87 | 0.84 | 0.11 | 0.983 | I 90% |
| 81 | 2.98 to 3.03 | 0.79 | 0.14 | 0.981 | I 58% |
| 82 | 3.02 to 3.12 | 1.46 | 0.12 | 0.980 | I 50% |
| 83 | 3.19 to 3.21 | 0.85 | 0.02 | 0.978 | I 55% |
| 84 | 3.30 to 3.33 | 0.75 | 0.05 | 0.977 | I 45% |
| 85 | 3.62 to 3.67 | 1.19 | 0.07 | 0.972 | Sr 58% |
| 86 | 3.69 to 3.77 | 1.08 | 0.07 | 0.971 | Sr 61% |
| 87 | 3.83 to 3.90 | 0.30 | 0.18 | 0.969 | I 98% |
| 88 | 3.99 to 4.01 | 0.17 | 0.16 | 0.967 | I 64% |
| 89 | 4.03 to 4.04 | 0.02 | 0.10 | 0.966 | I 69% |
| 90 | 4.04 to 4.07 | −0.03 | 0.07 | 0.966 | I 75% |
| 91 | 4.12 to 4.15 | 0.36 | 0.15 | 0.964 | I 61% |
| 92 | 4.16 to 4.19 | −0.02 | 0.22 | 0.964 | I 85% |
| 93 | 4.21 to 4.23 | −0.11 | 0.11 | 0.963 | I 93% |
| 94 | 4.23 to 4.30 | −0.12 | 0.13 | 0.962 | I 96% |
| 95 | 4.28 to 4.31 | 0.05 | 0.04 | 0.961 | I 96% |
| 96 | 4.30 to 4.42 | 0.29 | 0.38 | 0.961 | I 91% |
| 97 | 4.36 to 4.45 | 0.37 | 0.26 | 0.960 | I 68% |
| 98 | 4.45 to 4.48 | 0.27 | 0.33 | 0.959 | I 98% |
| 99 | 4.50 to 4.52 | 0.26 | 0.05 | 0.958 | I 51% |
| 100 | 4.65 to 4.69 | 0.21 | 0.09 | 0.955 | I 74% |
| 101 | 4.77 to 4.87 | 0.47 | 0.03 | 0.952 | I 71% |
| 102 | 5.03 to 5.09 | 0.30 | 0.09 | 0.947 | Cu 47% |
| 103 | 5.47 to 5.49 | −0.17 | 0.01 | 0.938 | I 44% |
| 104 | 5.66 to 5.67 | 0.20 | 0.04 | 0.934 | Au 58% |
| 105 | 5.83 to 5.86 | 0.03 | 0.22 | 0.930 | I 43% |
| 106 | 5.86 to 5.88 | −0.22 | 0.25 | 0.930 | I 45% |
| 107 | 5.94 to 5.95 | 0.34 | 0.03 | 0.928 | Cu 46% |
| 108 | 5.96 to 5.97 | −0.41 | 0.03 | 0.927 | Hg 48% |
| 109 | 6.09 to 6.15 | 0.12 | 0.11 | 0.924 | I 48% |
| 110 | 6.16 to 6.17 | −0.32 | 0.02 | 0.923 | Hg 51% |
| 111 | 6.19 to 6.21 | −0.16 | 0.02 | 0.922 | Hg 52% |
| 112 | 6.21 to 6.22 | −0.10 | 0.01 | 0.921 | Hg 50% |
| 113 | 6.25 to 6.35 | 0.54 | 0.09 | 0.920 | I 49% |
| 114 | 6.41 to 6.42 | 0.05 | 0.02 | 0.917 | Hg 51% |

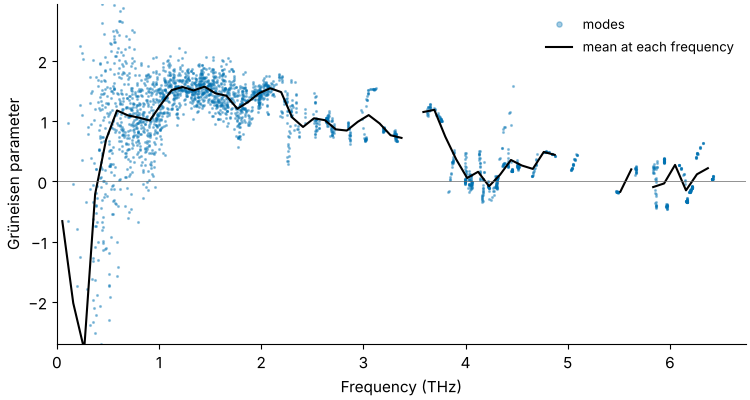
The volume Grüneisen parameters of 2,500 modes of S708 picked at random from the mesh, of which 34 lie outside the plot. A positive one softens as the crystal swells. Modes with a negative one hold 12.5% of the heat capacity at 300 K.

#### Expansion to first order

Warming at a fixed cell builds up a thermal pressure, positive in compression, whose slope with temperature is Σ c·γᵢ/V over the modes, where c is a mode's heat capacity. Letting the cell yield turns that into α = S·Σ c·γ/V. At 300 K, Cv = 2.9459 k per atom and V = 37.564 Å³ per atom, so Cv/V = 1.0827 MPa/K.

| Direction | γ, weighted by heat capacity | Thermal pressure's slope (MPa/K) | α (10⁻⁶/K) |
| --- | --- | --- | --- |
| xx | 0.846 | 0.917 | 16.57 |
| yy | 1.011 | 1.095 | 41.30 |
| zz | 0.825 | 0.894 | 27.89 |
| yz | 0.188 | 0.204 | 27.31 |
| xz | −0.041 | −0.044 | −11.39 |
| xy | 0.053 | 0.058 | 27.19 |

The first three add up to a volume coefficient of 85.8×10⁻⁶/K, and the shears are engineering strains. The tensor's principal values are 4.9, 28.7, 52.1×10⁻⁶/K. Zero-point motion alone swells the static cell by 0.33% in volume. The heat capacity at constant pressure adds T·V·α·C·α, which is 0.0759 k per atom at 300 K.

| T (K) | γ = αBV/Cv | α along a (10⁻⁶/K) | along b | along c | α volume | Volume over the static one (%) | Cp (J/(K mol of atoms)) |
| --- | --- | --- | --- | --- | --- | --- | --- |
| 30 | 1.063 | 6.83 | 29.24 | 26.46 | 53.30 | 0.394 | 12.473 |
| 40 | 1.061 | 9.51 | 32.53 | 30.92 | 64.10 | 0.453 | 15.045 |
| 50 | 1.037 | 11.33 | 34.66 | 33.63 | 70.63 | 0.521 | 16.975 |
| 75 | 0.975 | 13.82 | 37.68 | 36.86 | 78.53 | 0.709 | 20.135 |
| 100 | 0.935 | 14.97 | 39.16 | 38.12 | 81.75 | 0.910 | 21.902 |
| 125 | 0.911 | 15.57 | 39.98 | 38.73 | 83.33 | 1.116 | 22.950 |
| 150 | 0.897 | 15.92 | 40.46 | 39.06 | 84.21 | 1.326 | 23.615 |
| 200 | 0.881 | 16.28 | 40.99 | 39.39 | 85.11 | 1.749 | 24.390 |
| 250 | 0.873 | 16.46 | 41.24 | 39.54 | 85.53 | 2.176 | 24.830 |
| 300 | 0.869 | 16.55 | 41.38 | 39.62 | 85.76 | 2.604 | 25.124 |
| 350 | 0.866 | 16.61 | 41.47 | 39.67 | 85.90 | 3.034 | 25.346 |
| 400 | 0.865 | 16.65 | 41.53 | 39.70 | 85.99 | 3.463 | 25.529 |
| 450 | 0.864 | 16.68 | 41.57 | 39.73 | 86.05 | 3.893 | 25.689 |
| 500 | 0.863 | 16.70 | 41.60 | 39.74 | 86.10 | 4.324 | 25.833 |
| 600 | 0.862 | 16.72 | 41.63 | 39.76 | 86.15 | 5.185 | 26.096 |

Under 30 K the mesh is too coarse for the few modes that count. By 700 K the strain from warming has passed 1.7% in the mean or 3% in one direction, and a theory of first order gives no value.

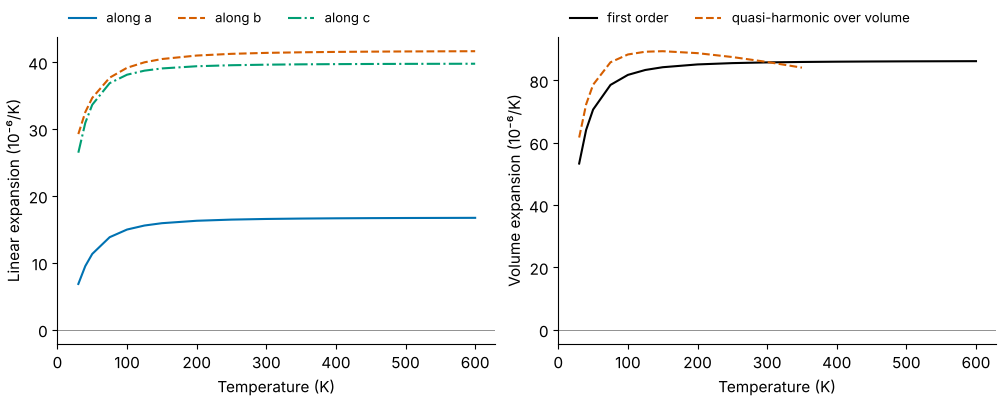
The coefficients of thermal expansion of S708, along the conventional cell's axes to first order (left) and of its volume (right). The first-order curves end before the strain from warming passes 1.7% in the mean or 3% in one direction. The quasi-harmonic curve ends where its least free energy leaves the volumes in the fit, or at 1,000 K.

#### The quasi-harmonic approximation over volume

At each of these volumes the cell's shape and the atoms were relaxed in the static potential, and the phonons were calculated again. Energies are in meV per atom, the static one being measured from the static minimum.

| Change (%) | Volume (Å³/atom) | Static energy | Static pressure (GPa) | Lowest mode (THz) | Mean (THz) | Phonons' free energy at 0 K | 300 K | 600 K | 900 K | In the fit |
| --- | --- | --- | --- | --- | --- | --- | --- | --- | --- | --- |
| −3.5 | 36.249 | 1.74 | 0.440 | 0.04 | 2.396 | 14.87 | −95.09 | −298.74 | −542.72 | yes |
| −2.0 | 36.813 | 0.55 | 0.239 | 0.04 | 2.373 | 14.72 | −96.20 | −300.94 | −546.02 | yes |
| −1.0 | 37.188 | 0.13 | 0.115 | 0.02 | 2.359 | 14.63 | −96.98 | −302.50 | −548.35 | yes |
| 0.0 | 37.564 | 0.00 | 0.000 | 0.01i | 2.345 | 14.55 | −97.73 | −303.99 | −550.59 | yes |
| 1.0 | 37.940 | 0.12 | −0.104 | 0.03 | 2.332 | 14.47 | −98.45 | −305.42 | −552.72 | yes |
| 2.0 | 38.315 | 0.48 | −0.197 | 0.03 | 2.319 | 14.38 | −99.26 | −307.04 | −555.14 | yes |
| 3.5 | 38.879 | 1.39 | −0.319 | 0.03 | 2.304 | 14.29 | −99.97 | −308.41 | −557.17 | yes |
| 5.0 | 39.442 | 2.70 | −0.424 | 0.02 | 2.287 | 14.18 | −100.96 | −310.36 | −560.09 | no |
| 7.0 | 40.193 | 4.97 | −0.538 | 0.01i | 2.266 | 14.06 | −102.25 | −312.93 | −563.93 | no |
| 9.5 | 41.133 | 8.45 | −0.644 | 0.02i | 2.243 | 13.91 | −103.89 | −316.19 | −568.81 | no |

Modes that are imaginary or under 0.1 THz are left out of the sums, and take their entropy with them. So the fit uses the longest run of volumes round the static one in which a real lowest mode keeps a third of its frequency, the share that is left out changes by under 0.05%, the cell relaxed, and the results lie on smooth curves.

The static energy is fitted by a third-order Birch–Murnaghan curve, which gives the calculated pressures within 0.01 GPa, and the phonons' free energy by a parabola, which misses it at 300 K by at most 0.150 meV per atom. Their sum F is least at the equilibrium volume. There B = V·∂²F/∂V², α = (∂s/∂V)/B with s the entropy, and Cp = Cv + T·V·B·α².

| T (K) | Volume (Å³/atom) | B (GPa) | α volume (10⁻⁶/K) | The same to first order | Cp (J/(K mol of atoms)) |
| --- | --- | --- | --- | --- | --- |
| 0 | 37.6883 | 10.7 | 0.0 | 0.0 | 0.000 |
| 50 | 37.7757 | 10.6 | 78.6 | 70.6 | 17.012 |
| 75 | 37.8539 | 10.5 | 85.8 | 78.5 | 20.159 |
| 100 | 37.9361 | 10.4 | 88.3 | 81.7 | 21.914 |
| 125 | 38.0209 | 10.4 | 89.2 | 83.3 | 22.950 |
| 150 | 38.1057 | 10.3 | 89.4 | 84.2 | 23.603 |
| 200 | 38.2759 | 10.2 | 88.7 | 85.1 | 24.351 |
| 250 | 38.4449 | 10.1 | 87.5 | 85.5 | 24.755 |
| 300 | 38.6119 | 10.0 | 85.9 | 85.8 | 25.007 |
| 350 | 38.7762 | 9.9 | 84.1 | 85.9 | 25.178 |

By 400 K the least free energy has left the volumes in the fit, and no value is given.

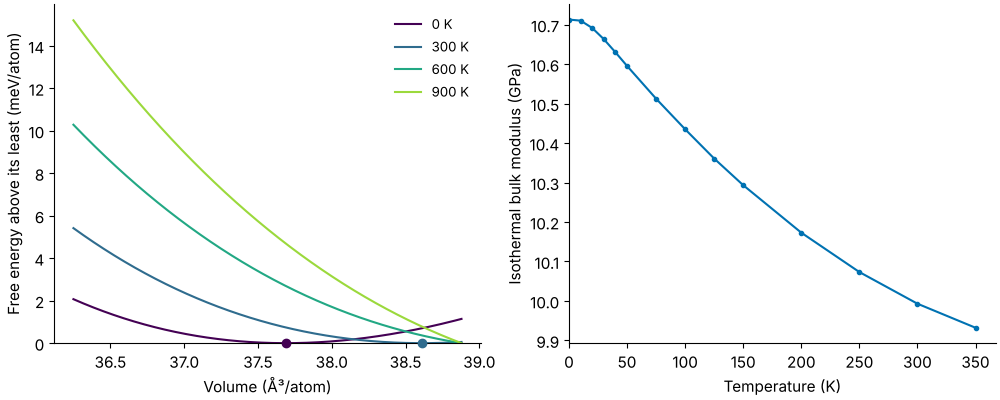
The fitted quasi-harmonic free energy of S708 against volume, each curve measured from its own lowest value, with a dot on each minimum that lies inside the range (left). The bulk modulus is the curvature at the minimum (right).

#### Error bars

The first-order calculation was repeated with a supercell of 76 atoms, a mesh of 8×4×4 and strains of ±1.0%. Its lowest mode is 0.08i THz. At 300 K the two runs give the following.

| Run | α along a (10⁻⁶/K) | along b | along c | α volume | γ = αBV/Cv | Static B (GPa) | Cp (J/(K mol of atoms)) | Entropy (J/(K mol of atoms)) |
| --- | --- | --- | --- | --- | --- | --- | --- | --- |
| Main | 16.55 | 41.38 | 39.62 | 85.76 | 0.87 | 10.97 | 25.12 | 56.82 |
| Repeated | 15.04 | 24.33 | 88.29 | 89.48 | 0.91 | 10.95 | 25.21 | 56.79 |

The fit over volume was repeated without an outer volume.

| Fit | B (GPa) | α volume (10⁻⁶/K) |
| --- | --- | --- |
| All volumes | 9.99 | 85.90 |
| Without the smallest | 11.05 | 73.24 |

The potential was tested against r²SCAN+rVV10 in a cell of 38 atoms of S708, at rest and with every atom moved at random by about 0.06 Å along each axis, one way and then the opposite way. The part of the forces that changes sign is harmonic, and the part that keeps its sign is anharmonic.

| Part | DFT's rms force (eV/Å) | The potential's over DFT's, by least squares | Rms miss |
| --- | --- | --- | --- |
| Harmonic | 0.5006 | 1.00 | 2% |
| Anharmonic | 0.1494 | 1.02 | 3% |

Scaling each set of constants to match DFT gives a further row. The expansion goes as the cubic constants over the square of the harmonic ones, γ as their plain ratio, B as the harmonic ones, and the entropy as −1.5R times their logarithm.

| Value | Source | Arithmetic | Change |
| --- | --- | --- | --- |
| Volume expansion, first order (10⁻⁶/K) | supercell, mesh and strain | 89.48 − 85.76 | 3.72 |
| Volume expansion, first order (10⁻⁶/K) | the two theories | 85.90 − 85.76 | 0.14 |
| Volume expansion, first order (10⁻⁶/K) | the potential against DFT | 85.76 × (1.00²/1.02 − 1) | −1.68 |
| Volume expansion, quasi-harmonic over volume (10⁻⁶/K) | the two theories | 85.76 − 85.90 | −0.14 |
| Volume expansion, quasi-harmonic over volume (10⁻⁶/K) | the fit's range | 73.24 − 85.90 | −12.66 |
| Volume expansion, quasi-harmonic over volume (10⁻⁶/K) | the potential against DFT | 85.90 × (1.00²/1.02 − 1) | −1.68 |
| Grüneisen parameter, αBV/Cv | supercell, mesh and strain | 0.91 − 0.87 | 0.04 |
| Grüneisen parameter, αBV/Cv | the two theories | 0.14 × 0.0101, which is BV/Cv in 10⁶ K | 0.00 |
| Grüneisen parameter, αBV/Cv | the potential against DFT | 0.87 × (1.00/1.02 − 1) | −0.02 |
| Cp (J/(K mol of atoms)) | supercell, mesh and strain | 25.21 − 25.12 | 0.09 |
| Cp (J/(K mol of atoms)) | the expansion's bar | 2 × 4.08/85.76 × 0.63, which is Cp − Cv | 0.06 |
| Vibrational entropy (J/(K mol of atoms)) | supercell, mesh and strain | 56.79 − 56.82 | −0.03 |
| Vibrational entropy (J/(K mol of atoms)) | the potential against DFT | 1.5R × ln 1.00 | 0.00 |
| Static bulk modulus (GPa) | supercell, mesh and strain | 10.95 − 10.97 | −0.02 |
| Static bulk modulus (GPa) | the potential against DFT | 10.97 × (1/1.00 − 1) | 0.00 |
| Bulk modulus, quasi-harmonic over volume (GPa) | the fit's range | 11.05 − 9.99 | 1.06 |
| Bulk modulus, quasi-harmonic over volume (GPa) | the potential against DFT | 9.99 × (1/1.00 − 1) | 0.00 |

A value's bar is the root of the sum of the squares of its changes, and at least one in the last place that is printed.

### The polymorph's values

| At 300 K | Value | Error bar | The bar covers |
| --- | --- | --- | --- |
| Volume expansion, first order (10⁻⁶/K) | 85.8 | ±4.1 | supercell, mesh and strain; the two theories; the potential against DFT |
| Volume expansion, quasi-harmonic over volume (10⁻⁶/K) | 85.9 | ±12.8 | the two theories; the fit's range; the potential against DFT |
| Grüneisen parameter, αBV/Cv | 0.87 | ±0.04 | supercell, mesh and strain; the two theories; the potential against DFT |
| Cp (J/(K mol of atoms)) | 25.12 | ±0.11 | supercell, mesh and strain; the expansion's bar |
| Vibrational entropy (J/(K mol of atoms)) | 56.82 | ±0.03 | supercell, mesh and strain; the potential against DFT |
| Static bulk modulus (GPa) | 11.0 | ±0.1 | supercell, mesh and strain; the potential against DFT |
| Bulk modulus, quasi-harmonic over volume (GPa) | 10.0 | ±1.1 | the fit's range; the potential against DFT |
| Cp (J/(g K)) | 0.179 | ±0.001 | supercell, mesh and strain; the expansion's bar |
| Debye temperature of the hot limit, from the mean square frequency (K) | 181 | not calculated | nothing |

The linear expansion of S708 at 300 K, to first order and in 10⁻⁶/K, is:

| Run | Along a | Along b | Along c | Least principal value | Middle | Greatest |
| --- | --- | --- | --- | --- | --- | --- |
| Main | 16.6 | 41.4 | 39.6 | 4.9 | 28.7 | 52.1 |
| Repeated with other settings | 15.0 | 24.3 | 88.3 | −20.0 | 13.2 | 96.2 |

As a test, six supercells were drawn from the harmonic phonons' own distribution of displacements, with zero-point motion. This is the rms force that the harmonic constants miss in them, as a share of the whole, at the first of 100, 300 and 600 K where it passes 40%. A large share need not shift an element's mean frequency much.

| T (K) | All atoms of S708 | Cu | Sr | I | Au | Hg |
| --- | --- | --- | --- | --- | --- | --- |
| 100 | 28% | 44% | 21% | 28% | 22% | 30% |
| 300 | 56% | 85% | 44% | 55% | 38% | 58% |

No bar covers anharmonicity beyond the quasi-harmonic level or the functional's error. The test against DFT enters only as overall ratios of the forces in a fixed cell, and strains nothing, so the potential's error can be far over these bars, most of all in the bulk modulus. The two runs' linear values differ by over half of their range, so the anisotropy isn't resolved. With the force constants interpolated between the supercell's own wave vectors, S708 has imaginary modes down to 0.01i THz, which are left out of any sum that meets them. They may be artefacts of that interpolation. In S708 56% of the rms force at 300 K isn't harmonic, so its values at that temperature and above are rough. For Cu in S708 44% of the rms force isn't harmonic at 100 K, so that element's motion is rough from there. No separate long-range electric term is added to the phonons, so the splitting of longitudinal from transverse optical modes is missing at Γ and rough near it. Values above room temperature assume that the phase survives.

The route over volume fits a parabola to the phonons' free energy and entropy. On the same volumes, other polynomials give:

| T (K) | Fit | Volume expansion (10⁻⁶/K) | Bulk modulus (GPa) |
| --- | --- | --- | --- |
| 300 | Parabola, as above | 85.9 | 10.0 |
| 300 | Cubic | 53.3 | 14.6 |
| 300 | Quartic | 39.8 | 19.7 |

So these quasi-harmonic values hang on the fit's order, which no bar covers. The higher orders also follow the noise more, so they don't replace the parabola's.

## Inelastic neutron scattering of polymorph S708

The phonons here are calculated in the learned interatomic potential that was used for the structure search.

A neutron that creates a phonon loses that phonon's energy, so the scattering at each momentum transfer Q maps the spectrum. For one mode of angular frequency ω and eigenvector e, the strength is |Σ b·exp(−Q·U·Q/2)·(Q·e)/√m|²·(n + 1)·ħ/(2ω). Σ runs over the primitive cell's N atoms, b is the natural element's coherent scattering length in pymatgen's table, U the atom's mean square displacement, m its mass and n the mode's occupation. The dynamical matrix is taken at Q with the atoms' positions in its phases, so e already holds the phase factor through which the atoms interfere. S(Q, E) is the sum of the strengths in an energy bin, averaged over the directions of Q, and divided by N and by the bin's width. Modes under 0.1 THz are left out.

### Polymorph S708

The phonons are the learned potential's, from a supercell of 190 atoms. In each of 40 shells of Q, 0.25 1/Å thick, 100 vectors were drawn at random. The table gives S(Q, E) in thousandths of fm² per meV and atom, averaged over ranges of Q in 1/Å. Empty rows are skipped. Below the optical modes the scattering comes from few of the vectors, and is the least sure. Warming fills the low modes, but its thermal factor also weakens every one-phonon line, so the warm spectrum can lie under the cold one at high energies.

| Energy (meV) | 20 K, Q 0 to 2 | 20 K, Q 2 to 4 | 20 K, Q 4 to 6 | 20 K, Q 6 to 8 | 20 K, Q 8 to 10 | 300 K, Q 2 to 10 |
| --- | --- | --- | --- | --- | --- | --- |
| 0.0 to 0.7 | 24.1 | 87.3 | 258.1 | 361.6 | 913.3 | 587.4 |
| 0.7 to 1.4 | 38.0 | 282.1 | 699.6 | 1354.1 | 2011.1 | 1403.8 |
| 1.4 to 2.1 | 68.3 | 509.3 | 1306.8 | 2377.7 | 2990.6 | 1870.0 |
| 2.1 to 2.8 | 54.1 | 441.9 | 1136.1 | 1953.7 | 2607.9 | 1450.7 |
| 2.8 to 3.5 | 37.2 | 320.3 | 812.7 | 1387.8 | 1889.4 | 1026.4 |
| 3.5 to 4.1 | 24.1 | 212.0 | 536.9 | 916.7 | 1253.3 | 676.2 |
| 4.1 to 4.8 | 17.8 | 147.7 | 370.0 | 627.1 | 884.8 | 426.2 |
| 4.8 to 5.5 | 14.8 | 130.4 | 322.2 | 535.5 | 770.6 | 341.2 |
| 5.5 to 6.2 | 12.1 | 98.4 | 228.1 | 398.9 | 566.2 | 237.7 |
| 6.2 to 6.9 | 10.7 | 85.2 | 206.7 | 350.7 | 506.9 | 192.9 |
| 6.9 to 7.6 | 8.0 | 62.3 | 149.3 | 254.9 | 368.8 | 144.5 |
| 7.6 to 8.3 | 4.8 | 38.7 | 97.7 | 167.0 | 245.8 | 88.6 |
| 8.3 to 9.0 | 3.3 | 25.5 | 60.9 | 107.3 | 164.2 | 54.2 |
| 9.0 to 9.7 | 3.0 | 22.4 | 54.4 | 97.6 | 157.0 | 50.1 |
| 9.7 to 10.4 | 0.9 | 5.9 | 15.7 | 25.5 | 35.6 | 12.6 |
| 10.4 to 11.1 | 2.5 | 18.1 | 45.4 | 74.3 | 112.2 | 31.6 |
| 11.1 to 11.7 | 0.8 | 5.6 | 15.1 | 26.9 | 39.6 | 12.0 |
| 11.7 to 12.4 | 1.2 | 8.0 | 21.8 | 34.3 | 54.0 | 15.6 |
| 12.4 to 13.1 | 2.3 | 12.3 | 30.8 | 58.0 | 76.8 | 20.5 |
| 13.1 to 13.8 | 2.5 | 15.6 | 38.7 | 68.4 | 95.1 | 21.9 |
| 14.5 to 15.2 | 1.3 | 6.6 | 18.2 | 30.4 | 45.2 | 11.2 |
| 15.2 to 15.9 | 1.3 | 7.1 | 18.1 | 32.3 | 45.2 | 11.3 |
| 15.9 to 16.6 | 1.3 | 8.8 | 22.7 | 39.2 | 57.3 | 13.8 |
| 16.6 to 17.3 | 3.0 | 18.1 | 45.8 | 73.5 | 109.2 | 26.7 |
| 17.3 to 18.0 | 2.0 | 13.7 | 34.2 | 56.0 | 80.9 | 18.9 |
| 18.0 to 18.7 | 2.7 | 14.6 | 35.5 | 62.2 | 91.1 | 17.5 |
| 18.7 to 19.3 | 1.0 | 5.4 | 14.4 | 21.0 | 32.4 | 6.0 |
| 19.3 to 20.0 | 0.8 | 4.6 | 11.8 | 20.3 | 29.1 | 6.2 |
| 20.0 to 20.7 | 0.4 | 1.8 | 4.4 | 7.6 | 10.6 | 2.0 |
| 20.7 to 21.4 | 1.2 | 5.8 | 15.5 | 29.3 | 36.5 | 6.2 |
| 22.1 to 22.8 | 0.9 | 3.9 | 10.1 | 17.2 | 27.6 | 4.5 |
| 22.8 to 23.5 | 0.7 | 2.4 | 6.9 | 13.2 | 19.2 | 4.2 |
| 23.5 to 24.2 | 0.3 | 1.3 | 3.5 | 7.1 | 9.9 | 2.2 |
| 24.2 to 24.9 | 4.3 | 16.6 | 41.6 | 76.7 | 111.4 | 17.2 |
| 24.9 to 25.6 | 1.9 | 7.1 | 18.3 | 35.0 | 49.9 | 7.6 |
| 25.6 to 26.3 | 3.0 | 11.9 | 31.7 | 54.3 | 79.7 | 12.5 |
| 26.3 to 26.9 | 1.1 | 4.6 | 12.0 | 21.5 | 30.6 | 4.7 |

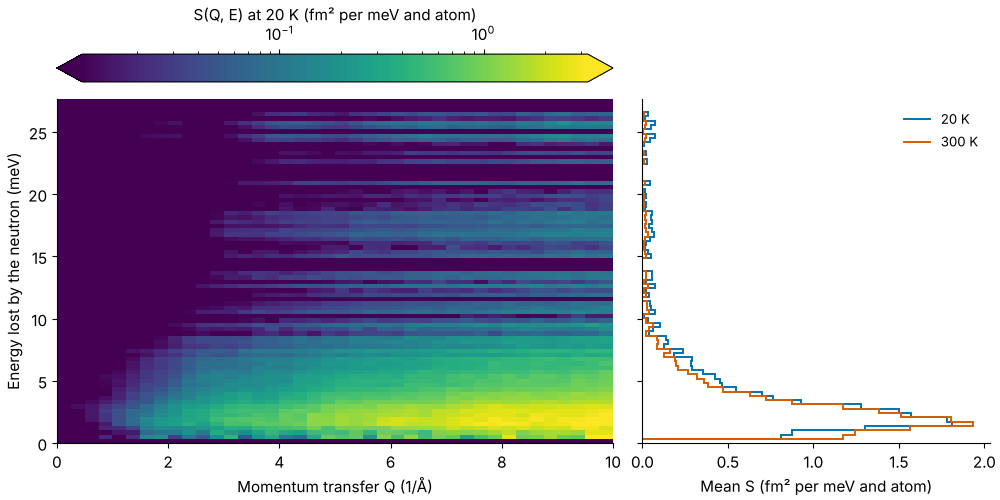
The coherent one-phonon scattering by a powder of S708 at 20 K (left, on a logarithmic scale), and its mean over Q from 2 to 10 1/Å at two temperatures (right). The speckle comes from sampling 100 vectors in each shell of Q.

These are the peaks of the mean spectrum at 20 K. A peak is a bin, 0.35 meV wide, that stands over three combined standard errors above the dip between it and any higher one. The search starts after the first bin that lies wholly above 0.1 THz, and at most the ten highest are listed.

| Energy (meV) | THz | S (fm² per meV and atom) | Standard error of S over ten batches of directions |
| --- | --- | --- | --- |
| 1.6 | 0.38 | 1.8115 | ±0.0424 |
| 7.4 | 1.80 | 0.2347 | ±0.0026 |
| 8.1 | 1.96 | 0.1468 | ±0.0031 |
| 9.5 | 2.30 | 0.1029 | ±0.0020 |
| 10.5 | 2.55 | 0.0725 | ±0.0014 |
| 12.6 | 3.05 | 0.0707 | ±0.0013 |
| 13.3 | 3.22 | 0.0557 | ±0.0008 |
| 16.8 | 4.05 | 0.0686 | ±0.0012 |
| 24.7 | 5.97 | 0.0760 | ±0.0013 |
| 25.7 | 6.22 | 0.0745 | ±0.0023 |

### Limits

As a test, six supercells were drawn from the harmonic phonons' own distribution of displacements, with zero-point motion. This is the rms force that the harmonic constants miss in them, as a share of the whole, at the first of 100, 300 and 600 K where it passes 40%. A large share need not shift an element's mean frequency much.

| T (K) | All atoms of S708 | Cu | Sr | I | Au | Hg |
| --- | --- | --- | --- | --- | --- | --- |
| 100 | 28% | 44% | 21% | 28% | 22% | 30% |
| 300 | 56% | 85% | 44% | 55% | 38% | 58% |

The bars cover the sampling alone. Incoherent scattering, absorption, scattering by several phonons and the modes' widths are left out, as is which Q and E an instrument can reach. With the force constants interpolated between the supercell's own wave vectors, S708 has imaginary modes down to 0.01i THz, which are left out of any sum that meets them. They may be artefacts of that interpolation. In S708 56% of the rms force at 300 K isn't harmonic, so its values at that temperature and above are rough. For Cu in S708 44% of the rms force isn't harmonic at 100 K, so that element's motion is rough from there. No separate long-range electric term is added to the phonons, so the splitting of longitudinal from transverse optical modes is missing at Γ and rough near it. Neutrons are strongly absorbed by natural Hg, and that absorption is left out.

## Powder patterns and thermal motion of polymorph S708

DFT here is VASP in r²SCAN+rVV10.

The phonons here are calculated in the learned interatomic potential that was used for the structure search.

A powder pattern is how a laboratory would recognise the phase. The lines' places follow from the cell by Bragg's law, λ = 2d sin θ, and their strengths from the structure factor F = Σ f·exp(−2π² g·U·g)·exp(2πi g·r), summed over the atoms. Here g is the reciprocal vector of length 1/d, r an atom's place, U its tensor of mean square displacements, and f its scattering strength. For X-rays f starts at the atomic number and falls with sin θ/λ, and for neutrons it's a fixed length, which doesn't grow with the atomic number. Both come from standard tables for neutral, natural atoms. The wavelength is set to λ = 1.5406 Å (copper Kα₁) throughout.

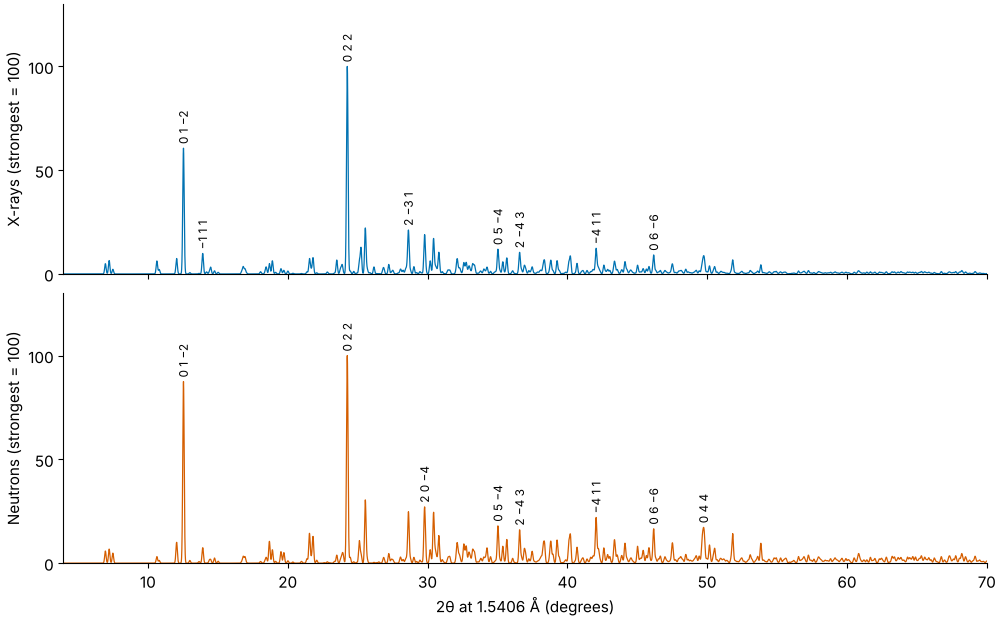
The calculated powder pattern of S708, for X-rays (top) and neutrons (bottom). Lines are given a full width of 0.12°, and some strong peaks are labelled, in the conventional cell of S708, by the reflection that adds the most at their top.

### Polymorph S708

DFT's static cell, in P1, has a = 8.673, b = 13.453 and c = 14.545 Å, with α = 114.6°, β = 106.0° and γ = 90.4°. The thermal strain comes from the learned potential's phonons in twelve strained cells. To first order it is the elastic compliance times Σ E·γ/V, where E is a mode's energy with its zero-point part, γ its Grüneisen tensor and V the volume. At 300 K that gives 0.51%, 1.26% and 1.20% along a, b and c. The cell then has a = 8.717, b = 13.623 and c = 14.719 Å, with α = 115.2°, β = 105.9° and γ = 89.9°, which is 2.6% larger in volume. The fractional coordinates are left as DFT's.

#### Thermal motion

An atom of mass m has U = Σ E·e·e*/(m·ω²), averaged over the mesh's wave vectors and summed over the branches, where E is a mode's energy with its zero-point part and e the atom's part of its eigenvector. These come from the learned potential's harmonic phonons, on a mesh of 10×6×6. A finite mesh misses a little of the longest waves' motion. At 300 K the distinct sites have the following, in Å², with B = 8π²U for the mean.

| Element and Wyckoff letter | x | y | z | Least U | Middle | Greatest | Mean U | B |
| --- | --- | --- | --- | --- | --- | --- | --- | --- |
| Cu a | 0.2917 | 0.2039 | 0.3047 | 0.0309 | 0.0597 | 0.0725 | 0.0544 | 4.29 |
| Cu a | 0.1221 | 0.1938 | 0.4174 | 0.0340 | 0.0384 | 0.2267 | 0.0997 | 7.87 |
| Sr a | 0.0135 | 0.9225 | 0.2094 | 0.0262 | 0.0381 | 0.0463 | 0.0369 | 2.91 |
| Sr a | 0.8600 | 0.3926 | 0.2977 | 0.0299 | 0.0391 | 0.0610 | 0.0434 | 3.42 |
| I a | 0.1021 | 0.9015 | 0.5116 | 0.0315 | 0.0455 | 0.0887 | 0.0553 | 4.36 |
| I a | 0.2141 | 0.9027 | 0.0361 | 0.0283 | 0.0346 | 0.0668 | 0.0432 | 3.41 |
| I a | 0.3555 | 0.0719 | 0.3910 | 0.0244 | 0.0365 | 0.0471 | 0.0360 | 2.84 |
| I a | 0.0476 | 0.7140 | 0.6927 | 0.0278 | 0.0475 | 0.0607 | 0.0453 | 3.58 |
| I a | 0.2892 | 0.7352 | 0.1954 | 0.0291 | 0.0341 | 0.0533 | 0.0388 | 3.07 |
| I a | 0.1854 | 0.5596 | 0.3448 | 0.0342 | 0.0394 | 0.0522 | 0.0419 | 3.31 |
| I a | 0.0023 | 0.1676 | 0.1772 | 0.0272 | 0.0418 | 0.0496 | 0.0395 | 3.12 |
| I a | 0.6808 | 0.3813 | 0.5693 | 0.0240 | 0.0296 | 0.0814 | 0.0450 | 3.55 |
| I a | 0.8622 | 0.5979 | 0.9027 | 0.0310 | 0.0430 | 0.0832 | 0.0524 | 4.14 |
| I a | 0.9033 | 0.0330 | 0.8648 | 0.0384 | 0.0463 | 0.0771 | 0.0540 | 4.26 |
| I a | 0.9633 | 0.2515 | 0.7203 | 0.0243 | 0.0561 | 0.0577 | 0.0461 | 3.64 |
| I a | 0.2891 | 0.3736 | 0.0371 | 0.0320 | 0.0464 | 0.0722 | 0.0502 | 3.96 |
| I a | 0.6148 | 0.9294 | 0.5430 | 0.0279 | 0.0469 | 0.0529 | 0.0426 | 3.36 |
| I a | 0.6494 | 0.9046 | 0.0357 | 0.0262 | 0.0341 | 0.0766 | 0.0456 | 3.60 |
| I a | 0.8656 | 0.0761 | 0.3917 | 0.0263 | 0.0445 | 0.0536 | 0.0415 | 3.27 |
| I a | 0.5370 | 0.6982 | 0.6755 | 0.0304 | 0.0398 | 0.0628 | 0.0443 | 3.50 |
| I a | 0.7222 | 0.7341 | 0.1863 | 0.0248 | 0.0391 | 0.0513 | 0.0384 | 3.03 |
| I a | 0.6847 | 0.6139 | 0.3635 | 0.0252 | 0.0375 | 0.0520 | 0.0382 | 3.02 |
| I a | 0.5094 | 0.2276 | 0.2160 | 0.0347 | 0.0373 | 0.0569 | 0.0430 | 3.39 |
| I a | 0.0809 | 0.3991 | 0.5258 | 0.0236 | 0.0418 | 0.0512 | 0.0389 | 3.07 |
| I a | 0.3542 | 0.5678 | 0.8668 | 0.0282 | 0.0411 | 0.0444 | 0.0379 | 2.99 |
| I a | 0.3966 | 0.0284 | 0.8523 | 0.0244 | 0.0473 | 0.0761 | 0.0493 | 3.89 |
| I a | 0.4709 | 0.2547 | 0.7237 | 0.0329 | 0.0365 | 0.0530 | 0.0408 | 3.22 |
| I a | 0.7921 | 0.3707 | 0.0446 | 0.0275 | 0.0483 | 0.0649 | 0.0469 | 3.70 |
| Au a | 0.3619 | 0.3983 | 0.3079 | 0.0323 | 0.0412 | 0.0510 | 0.0415 | 3.28 |
| Au a | 0.3666 | 0.3617 | 0.5064 | 0.0248 | 0.0575 | 0.0603 | 0.0475 | 3.75 |
| Au a | 0.4666 | 0.8192 | 0.1127 | 0.0232 | 0.0291 | 0.0339 | 0.0288 | 2.27 |
| Au a | 0.6734 | 0.5118 | 0.4782 | 0.0276 | 0.0421 | 0.0471 | 0.0389 | 3.08 |
| Hg a | 0.5939 | 0.4820 | 0.9572 | 0.0276 | 0.0917 | 0.1165 | 0.0786 | 6.20 |
| Hg a | 0.8245 | 0.8223 | 0.6255 | 0.0257 | 0.0627 | 0.1111 | 0.0665 | 5.25 |
| Hg a | 0.1879 | 0.1487 | 0.7933 | 0.0253 | 0.0719 | 0.1099 | 0.0690 | 5.45 |
| Hg a | 0.0978 | 0.4870 | 0.9528 | 0.0320 | 0.0727 | 0.1166 | 0.0738 | 5.82 |
| Hg a | 0.3034 | 0.7910 | 0.5928 | 0.0304 | 0.0690 | 0.1055 | 0.0683 | 5.39 |
| Hg a | 0.6650 | 0.1199 | 0.7747 | 0.0291 | 0.0840 | 0.1187 | 0.0773 | 6.10 |

| T (K) | Mean U of Cu | Mean U of Sr | Mean U of I | Mean U of Au | Mean U of Hg |
| --- | --- | --- | --- | --- | --- |
| 0 | 0.0047 | 0.0029 | 0.0028 | 0.0022 | 0.0031 |
| 100 | 0.0262 | 0.0138 | 0.0149 | 0.0132 | 0.0243 |
| 200 | 0.0515 | 0.0269 | 0.0294 | 0.0262 | 0.0482 |
| 300 | 0.0770 | 0.0401 | 0.0440 | 0.0392 | 0.0722 |
| 400 | 0.1026 | 0.0534 | 0.0585 | 0.0522 | 0.0963 |
| 600 | 0.1537 | 0.0800 | 0.0878 | 0.0783 | 0.1444 |
| 900 | 0.2305 | 0.1199 | 0.1316 | 0.1174 | 0.2165 |

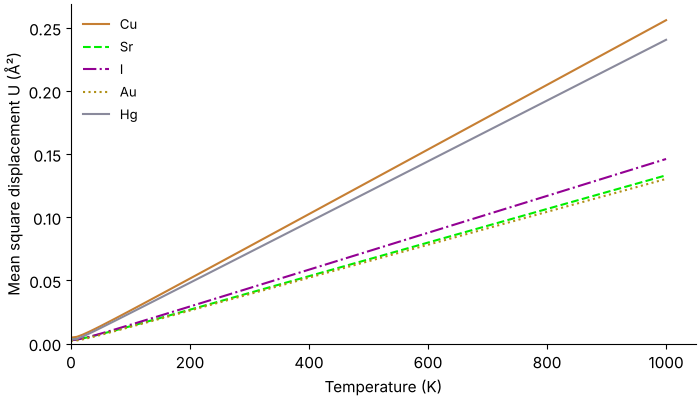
The harmonic mean square displacement along one direction in S708, averaged over directions and over each element's atoms. What remains at 0 K is zero-point motion.

#### The strongest X-ray line, worked through

For 0 2 2, d = 3.6640 Å, so 2θ = 24.27° and sin θ/λ = 0.1365 per Å. Each element's sum is over its atoms in the calculated cell of 38, and holds their phases and thermal factors.

| Element | f (electrons) | Sum, real part | Imaginary part |
| --- | --- | --- | --- |
| Cu | 25.85 | 1.057 | 0.959 |
| Sr | 32.75 | −0.771 | 1.585 |
| I | 46.65 | 13.087 | −14.972 |
| Au | 72.47 | 0.680 | −1.266 |
| Hg | 73.31 | 2.912 | −4.023 |

Adding f times each sum gives |F| = 1335.2 electrons. The line's strength is |F|² times the number of equivalent reflections, 2, times the Lorentz and polarisation factor (1 + cos²2θ)/(sin²θ·cos θ) = 42.4. Neutrons have the same form without the factor 1 + cos²2θ.

#### Lines

From 2θ = 3.1° to 70°, 286 distinct reflections reach 1% of the strongest for X-rays or for neutrons. These are the 150 strongest. Reflections that overlap are listed apart.

| h k l | d (Å) | 2θ (°) | Equivalents | X-ray F (electrons) | X-ray strength (strongest = 100) | Neutron F (fm) | Neutron strength (strongest = 100) |
| --- | --- | --- | --- | --- | --- | --- | --- |
| 0 0 1 | 12.6904 | 6.96 | 2 | 99.8 | 7.1 | 14.5 | 6.7 |
| 0 1 0 | 12.2153 | 7.23 | 2 | 118.5 | 9.3 | 16.2 | 7.7 |
| 0 1 −1 | 11.7848 | 7.50 | 2 | 72.3 | 3.2 | 14.2 | 5.5 |
| 1 0 0 | 8.3061 | 10.64 | 2 | 172.1 | 9.0 | 16.2 | 3.6 |
| 1 0 −1 | 8.1789 | 10.81 | 2 | 101.9 | 3.1 | 10.6 | 1.5 |
| 1 −1 0 | 7.3393 | 12.05 | 2 | 163.8 | 6.3 | 24.1 | 6.2 |
| 0 1 1 | 7.3280 | 12.07 | 2 | 120.0 | 3.4 | 18.7 | 3.7 |
| 0 1 −2 | 7.0503 | 12.55 | 2 | 632.8 | 87.2 | 100.7 | 100.0 |
| −1 1 1 | 6.3590 | 13.92 | 2 | 251.9 | 11.2 | 26.5 | 5.7 |
| 1 −1 1 | 6.3477 | 13.94 | 2 | 113.6 | 2.3 | 18.2 | 2.6 |
| 0 2 0 | 6.1077 | 14.49 | 2 | 166.6 | 4.5 | 15.5 | 1.8 |
| 1 0 −2 | 5.9952 | 14.76 | 2 | 117.8 | 2.2 | 19.9 | 2.8 |
| 1 −2 0 | 5.2677 | 16.82 | 2 | 201.1 | 4.8 | 25.5 | 3.6 |
| 1 −2 1 | 5.2285 | 16.94 | 2 | 169.5 | 3.4 | 25.1 | 3.4 |
| −1 1 2 | 4.8049 | 18.45 | 2 | 190.0 | 3.6 | 19.1 | 1.7 |
| 0 2 1 | 4.7437 | 18.69 | 2 | 272.7 | 7.2 | 51.7 | 12.0 |
| 0 1 −3 | 4.6904 | 18.90 | 2 | 298.3 | 8.4 | 40.8 | 7.3 |
| 0 2 −3 | 4.5442 | 19.52 | 2 | 203.3 | 3.6 | 39.1 | 6.3 |
| 0 3 −1 | 4.4995 | 19.71 | 2 | 151.7 | 2.0 | 30.5 | 3.8 |
| 1 −2 2 | 4.4927 | 19.74 | 2 | 84.3 | 0.6 | 23.8 | 2.3 |
| 2 0 0 | 4.1531 | 21.38 | 2 | 141.1 | 1.5 | 26.4 | 2.4 |
| 2 1 −1 | 4.1193 | 21.56 | 2 | 376.5 | 10.2 | 68.8 | 16.1 |
| 2 −1 0 | 4.1025 | 21.64 | 2 | 177.1 | 2.2 | 19.8 | 1.3 |
| 0 3 0 | 4.0718 | 21.81 | 2 | 297.6 | 6.2 | 57.2 | 10.9 |
| 2 1 −2 | 4.0710 | 21.81 | 2 | 261.0 | 4.8 | 32.2 | 3.4 |
| 1 2 1 | 3.7810 | 23.51 | 2 | 318.5 | 6.1 | 36.7 | 3.9 |
| 1 1 2 | 3.7373 | 23.79 | 2 | 198.4 | 2.3 | 28.7 | 2.3 |
| −1 2 2 | 3.7214 | 23.89 | 2 | 321.5 | 6.0 | 36.7 | 3.8 |
| −2 1 2 | 3.7099 | 23.97 | 2 | 114.5 | 0.8 | 37.2 | 3.8 |
| 2 1 −3 | 3.6719 | 24.22 | 2 | 288.9 | 4.7 | 31.4 | 2.7 |
| 2 −2 0 | 3.6697 | 24.23 | 2 | 151.9 | 1.3 | 41.8 | 4.8 |
| 2 2 −2 | 3.6690 | 24.24 | 2 | 898.8 | 45.4 | 117.5 | 37.5 |
| 0 2 2 | 3.6640 | 24.27 | 2 | 1335.2 | 100.0 | 166.4 | 75.1 |
| 2 0 1 | 3.6346 | 24.47 | 2 | 192.3 | 2.0 | 34.5 | 3.2 |
| 0 1 3 | 3.5418 | 25.12 | 2 | 406.9 | 8.6 | 68.7 | 12.0 |
| 0 2 −4 | 3.5252 | 25.24 | 2 | 560.4 | 16.2 | 40.8 | 4.2 |
| 2 2 −3 | 3.4836 | 25.55 | 2 | 789.2 | 31.4 | 117.7 | 34.0 |
| 0 1 −4 | 3.4667 | 25.68 | 2 | 249.8 | 3.1 | 29.9 | 2.2 |
| 0 4 −2 | 3.4025 | 26.17 | 2 | 318.0 | 4.8 | 13.6 | 0.4 |
| 2 1 1 | 3.2726 | 27.23 | 2 | 387.3 | 6.6 | 49.3 | 5.3 |
| 2 2 0 | 3.2391 | 27.51 | 2 | 235.2 | 2.4 | 28.2 | 1.7 |
| −2 2 2 | 3.1795 | 28.04 | 2 | 206.3 | 1.8 | 32.2 | 2.1 |
| 2 1 −4 | 3.1558 | 28.26 | 2 | 243.4 | 2.4 | 30.1 | 1.8 |
| 2 3 −2 | 3.1367 | 28.43 | 2 | 270.6 | 2.9 | 30.6 | 1.9 |
| 2 −3 0 | 3.1234 | 28.56 | 2 | 262.2 | 2.7 | 26.2 | 1.4 |
| 2 2 −4 | 3.1168 | 28.62 | 2 | 328.8 | 4.3 | 36.3 | 2.6 |
| 2 −3 1 | 3.1145 | 28.64 | 2 | 801.4 | 25.4 | 113.1 | 25.3 |
| 2 3 −3 | 3.1002 | 28.77 | 2 | 253.2 | 2.5 | 34.9 | 2.4 |
| 2 0 2 | 3.0739 | 29.03 | 2 | 363.1 | 5.1 | 38.0 | 2.8 |
| 1 −4 0 | 2.9988 | 29.77 | 2 | 148.8 | 0.8 | 36.0 | 2.4 |
| 2 0 −4 | 2.9976 | 29.78 | 2 | 752.8 | 20.6 | 111.9 | 23.0 |
| 2 3 −1 | 2.9927 | 29.83 | 2 | 440.2 | 7.0 | 62.3 | 7.1 |
| 1 3 1 | 2.9907 | 29.85 | 2 | 246.2 | 2.2 | 33.1 | 2.0 |
| 1 1 3 | 2.9603 | 30.16 | 2 | 249.3 | 2.2 | 34.8 | 2.2 |
| −2 3 1 | 2.9574 | 30.20 | 2 | 431.1 | 6.6 | 48.9 | 4.3 |
| 2 −3 2 | 2.9349 | 30.43 | 2 | 807.1 | 22.6 | 122.6 | 26.5 |
| 0 2 3 | 2.9241 | 30.55 | 2 | 284.4 | 2.8 | 51.9 | 4.7 |
| 1 4 −4 | 2.9209 | 30.58 | 2 | 249.8 | 2.1 | 31.1 | 1.7 |
| −1 1 4 | 2.9143 | 30.65 | 2 | 261.6 | 2.3 | 38.7 | 2.6 |
| 2 3 −4 | 2.9005 | 30.80 | 2 | 647.8 | 14.2 | 92.1 | 14.6 |
| 0 2 −5 | 2.8292 | 31.60 | 2 | 264.3 | 2.2 | 41.6 | 2.8 |
| 0 1 4 | 2.7854 | 32.11 | 2 | 485.9 | 7.3 | 72.0 | 8.3 |
| 2 1 2 | 2.7818 | 32.15 | 2 | 295.1 | 2.7 | 42.6 | 2.9 |
| 0 3 −5 | 2.7747 | 32.24 | 2 | 233.9 | 1.7 | 44.1 | 3.1 |
| 2 −1 3 | 2.7452 | 32.59 | 2 | 486.9 | 7.1 | 78.7 | 9.6 |
| 0 1 −5 | 2.7381 | 32.68 | 2 | 273.0 | 2.2 | 44.1 | 3.0 |
| 2 3 0 | 2.7309 | 32.77 | 2 | 484.8 | 7.0 | 74.0 | 8.4 |
| −2 1 4 | 2.7159 | 32.95 | 2 | 307.7 | 2.8 | 52.4 | 4.2 |
| 0 4 1 | 2.7088 | 33.04 | 2 | 235.7 | 1.6 | 41.5 | 2.6 |
| 0 5 −3 | 2.6942 | 33.23 | 2 | 476.0 | 6.5 | 68.1 | 6.9 |
| −2 3 2 | 2.6862 | 33.33 | 2 | 366.0 | 3.8 | 54.5 | 4.4 |
| 2 1 −5 | 2.6815 | 33.39 | 2 | 264.1 | 2.0 | 38.1 | 2.1 |
| 2 −4 0 | 2.6338 | 34.01 | 2 | 291.9 | 2.3 | 44.2 | 2.8 |
| 0 5 −1 | 2.6243 | 34.14 | 2 | 182.7 | 0.9 | 40.6 | 2.3 |
| 2 3 −5 | 2.6161 | 34.25 | 2 | 363.3 | 3.6 | 66.3 | 6.2 |
| 2 −4 2 | 2.6142 | 34.27 | 2 | 211.7 | 1.2 | 39.5 | 2.2 |
| 0 5 −4 | 2.5592 | 35.03 | 2 | 797.4 | 16.3 | 120.1 | 19.6 |
| 2 0 −5 | 2.5346 | 35.39 | 2 | 568.2 | 8.1 | 81.2 | 8.8 |
| 2 4 −1 | 2.5148 | 35.67 | 2 | 642.4 | 10.2 | 96.0 | 12.1 |
| −2 4 1 | 2.4869 | 36.09 | 2 | 300.3 | 2.2 | 45.2 | 2.6 |
| 2 2 2 | 2.4543 | 36.58 | 2 | 234.4 | 1.3 | 41.2 | 2.1 |
| 2 −4 3 | 2.4541 | 36.59 | 2 | 757.5 | 13.4 | 113.0 | 16.0 |
| 2 3 1 | 2.4330 | 36.92 | 2 | 342.1 | 2.7 | 55.4 | 3.8 |
| 2 4 −5 | 2.4273 | 37.01 | 2 | 370.8 | 3.1 | 59.3 | 4.3 |
| 0 2 4 | 2.4123 | 37.24 | 2 | 321.2 | 2.3 | 44.2 | 2.4 |
| 2 −2 4 | 2.3976 | 37.48 | 2 | 378.3 | 3.2 | 61.7 | 4.6 |
| 0 3 −6 | 2.3501 | 38.27 | 2 | 466.6 | 4.6 | 78.9 | 7.2 |
| 2 −1 4 | 2.3443 | 38.37 | 2 | 617.0 | 8.0 | 92.0 | 9.7 |
| −2 1 5 | 2.3208 | 38.77 | 2 | 408.5 | 3.4 | 67.2 | 5.1 |
| 2 4 0 | 2.3171 | 38.83 | 2 | 587.4 | 7.0 | 86.4 | 8.4 |
| 2 5 −3 | 2.3092 | 38.97 | 2 | 335.8 | 2.3 | 64.7 | 4.7 |
| 2 1 −6 | 2.2932 | 39.26 | 2 | 553.6 | 6.1 | 88.4 | 8.6 |
| 0 1 5 | 2.2912 | 39.29 | 2 | 388.2 | 3.0 | 59.9 | 3.9 |
| −2 4 2 | 2.2842 | 39.42 | 2 | 325.2 | 2.1 | 51.2 | 2.9 |
| 2 −4 4 | 2.2464 | 40.11 | 2 | 599.4 | 6.8 | 98.8 | 10.4 |
| 2 −5 0 | 2.2405 | 40.22 | 2 | 784.2 | 11.6 | 118.6 | 14.8 |
| 2 4 −6 | 2.2158 | 40.69 | 2 | 527.6 | 5.1 | 73.2 | 5.5 |
| 2 −5 3 | 2.2143 | 40.72 | 2 | 303.4 | 1.7 | 48.6 | 2.4 |
| 0 6 −1 | 2.1657 | 41.67 | 2 | 283.4 | 1.4 | 53.7 | 2.9 |
| −4 1 1 | 2.1468 | 42.06 | 2 | 974.7 | 16.2 | 154.2 | 23.2 |
| 4 0 −3 | 2.1381 | 42.23 | 2 | 284.0 | 1.4 | 60.1 | 3.5 |
| 4 1 −3 | 2.1377 | 42.24 | 2 | 285.9 | 1.4 | 49.2 | 2.3 |
| −2 5 1 | 2.1202 | 42.61 | 2 | 588.7 | 5.8 | 92.8 | 8.2 |
| 0 6 −5 | 2.1074 | 42.88 | 2 | 382.1 | 2.4 | 64.8 | 4.0 |
| −3 1 5 | 2.1001 | 43.03 | 2 | 309.2 | 1.6 | 47.2 | 2.1 |
| 2 −2 5 | 2.0854 | 43.35 | 2 | 549.3 | 4.8 | 89.1 | 7.3 |
| 2 −5 4 | 2.0834 | 43.40 | 2 | 428.3 | 2.9 | 70.7 | 4.6 |
| 4 −2 0 | 2.0512 | 44.11 | 2 | 653.5 | 6.6 | 100.1 | 9.0 |
| 2 −6 2 | 2.0122 | 45.02 | 2 | 502.1 | 3.7 | 91.2 | 7.2 |
| 2 6 −4 | 2.0118 | 45.03 | 2 | 398.5 | 2.3 | 48.2 | 2.0 |
| 4 1 0 | 2.0035 | 45.22 | 2 | 267.9 | 1.0 | 50.5 | 2.2 |
| 2 −6 1 | 1.9955 | 45.41 | 2 | 427.0 | 2.6 | 72.4 | 4.5 |
| 2 1 −7 | 1.9855 | 45.66 | 2 | 423.8 | 2.6 | 64.0 | 3.5 |
| 4 −2 1 | 1.9785 | 45.83 | 2 | 438.4 | 2.7 | 76.4 | 4.9 |
| 3 5 −3 | 1.9768 | 45.87 | 2 | 391.0 | 2.1 | 60.6 | 3.1 |
| 0 6 −6 | 1.9641 | 46.18 | 2 | 899.1 | 11.2 | 135.9 | 15.3 |
| 0 7 −2 | 1.9129 | 47.49 | 2 | 590.8 | 4.5 | 91.7 | 6.6 |
| 1 4 3 | 1.9106 | 47.55 | 2 | 422.9 | 2.3 | 69.0 | 3.7 |
| 4 1 1 | 1.8762 | 48.48 | 2 | 457.6 | 2.6 | 72.5 | 4.0 |
| 2 −3 6 | 1.8496 | 49.22 | 2 | 414.2 | 2.1 | 67.0 | 3.3 |
| 0 7 −1 | 1.8423 | 49.43 | 2 | 417.3 | 2.1 | 70.9 | 3.7 |
| 4 −3 2 | 1.8341 | 49.67 | 2 | 271.9 | 0.9 | 58.4 | 2.5 |
| −2 2 6 | 1.8341 | 49.67 | 2 | 332.9 | 1.3 | 61.2 | 2.7 |
| 0 4 4 | 1.8320 | 49.73 | 2 | 715.7 | 6.0 | 110.8 | 9.0 |
| 2 −2 6 | 1.8309 | 49.76 | 2 | 504.0 | 3.0 | 80.0 | 4.7 |
| −4 3 3 | 1.8292 | 49.81 | 2 | 725.6 | 6.1 | 109.5 | 8.7 |
| 4 0 2 | 1.8173 | 50.16 | 2 | 596.4 | 4.1 | 96.6 | 6.7 |
| −4 4 1 | 1.8165 | 50.18 | 2 | 335.4 | 1.3 | 64.8 | 3.0 |
| 4 4 −5 | 1.8043 | 50.54 | 2 | 608.1 | 4.2 | 99.5 | 7.0 |
| −4 4 2 | 1.7636 | 51.80 | 2 | 314.1 | 1.1 | 58.8 | 2.4 |
| 0 4 −8 | 1.7626 | 51.83 | 2 | 868.8 | 8.0 | 139.3 | 13.2 |
| −4 3 4 | 1.7240 | 53.08 | 2 | 354.6 | 1.3 | 66.9 | 2.9 |
| 4 2 −7 | 1.7076 | 53.63 | 2 | 366.9 | 1.3 | 63.1 | 2.6 |
| 4 5 −4 | 1.7022 | 53.81 | 2 | 383.1 | 1.4 | 61.3 | 2.4 |
| 0 8 −4 | 1.7012 | 53.85 | 2 | 702.9 | 4.8 | 111.2 | 7.9 |
| 4 0 3 | 1.6740 | 54.79 | 2 | 362.3 | 1.2 | 62.3 | 2.4 |
| −2 2 7 | 1.6267 | 56.53 | 2 | 414.2 | 1.5 | 68.5 | 2.8 |
| 0 3 6 | 1.6082 | 57.24 | 2 | 381.1 | 1.2 | 66.3 | 2.6 |
| −2 1 8 | 1.5609 | 59.14 | 2 | 361.2 | 1.0 | 63.1 | 2.2 |
| 4 6 −3 | 1.5424 | 59.92 | 2 | 386.7 | 1.1 | 65.4 | 2.3 |
| 2 5 3 | 1.5287 | 60.52 | 2 | 327.8 | 0.8 | 63.5 | 2.2 |
| 4 −6 3 | 1.5212 | 60.85 | 2 | 403.8 | 1.2 | 76.0 | 3.1 |
| 2 0 7 | 1.5028 | 61.67 | 2 | 442.0 | 1.4 | 77.4 | 3.1 |
| 4 3 −9 | 1.4658 | 63.40 | 2 | 376.1 | 1.0 | 69.3 | 2.4 |
| 6 0 −2 | 1.4470 | 64.33 | 2 | 369.4 | 0.9 | 68.4 | 2.3 |
| −2 7 3 | 1.4274 | 65.32 | 2 | 468.8 | 1.4 | 81.8 | 3.2 |
| 4 −7 4 | 1.3892 | 67.35 | 2 | 402.2 | 1.0 | 79.5 | 2.9 |
| −6 1 5 | 1.3816 | 67.77 | 2 | 439.6 | 1.1 | 79.3 | 2.9 |
| −4 5 5 | 1.3740 | 68.20 | 2 | 452.0 | 1.2 | 77.6 | 2.7 |
| 0 2 −10 | 1.3690 | 68.48 | 2 | 438.3 | 1.1 | 76.2 | 2.6 |

### Limits

As a test, six supercells were drawn from the harmonic phonons' own distribution of displacements, with zero-point motion. This is the rms force that the harmonic constants miss in them, as a share of the whole, at the first of 100, 300 and 600 K where it passes 40%. A large share need not shift an element's mean frequency much.

| T (K) | All atoms of S708 | Cu | Sr | I | Au | Hg |
| --- | --- | --- | --- | --- | --- | --- |
| 100 | 28% | 44% | 21% | 28% | 22% | 30% |
| 300 | 56% | 85% | 44% | 55% | 38% | 58% |

Texture, absorption, anomalous scattering and diffuse scattering are left out. Neutrons are strongly absorbed by natural Hg, and that absorption is left out. With the force constants interpolated between the supercell's own wave vectors, S708 has imaginary modes down to 0.01i THz, which are left out of any sum that meets them. They may be artefacts of that interpolation. In S708 56% of the rms force at 300 K isn't harmonic, so its values at that temperature and above are rough. For Cu in S708 44% of the rms force isn't harmonic at 100 K, so that element's motion is rough from there. No separate long-range electric term is added to the phonons, so the splitting of longitudinal from transverse optical modes is missing at Γ and rough near it.

## Local structure and the atoms' vibrations of polymorph S708

The phonons here are calculated in the learned interatomic potential that was used for the structure search.

Total scattering and X-ray absorption fine structure see distances between atoms, blurred by vibration. Neighbours tend to move together, so the blur is less than their separate motions would give. For two atoms joined by the unit vector d, the mean square relative displacement is σ² = d·U₁·d + d·U₂·d − 2⟨(d·u₁)(d·u₂)⟩, where U is an atom's own mean square displacement and the last term is summed over all the phonons with their phases.

### Polymorph S708

The phonons are the learned potential's, from a supercell of 190 atoms and a mesh of 10×6×6 wave vectors. Distances are those of its static structure, with no thermal expansion.

#### Near contacts

Each row is a set of contacts that symmetry makes equal, in the first shell of its two elements. Two elements are listed if their shortest distance is within 1.25 times the larger of their nearest-neighbour distances. A shell ends at the widest gap in their distances that begins within 1.35 times the shortest. σ² is in Å². The last column is the share of the two atoms' separate motion at 300 K that their moving together removes.

| Pair | Length (Å) | In the primitive cell | σ² at 20 K | σ² at 100 K | σ² at 200 K | σ² at 300 K | σ² at 450 K | σ² at 600 K | Correlation |
| --- | --- | --- | --- | --- | --- | --- | --- | --- | --- |
| Cu–Cu | 2.659 | 1 | 0.0055 | 0.0115 | 0.0212 | 0.0313 | 0.0466 | 0.0619 | 77% |
| Sr–Cu | 3.459 | 1 | 0.0056 | 0.0132 | 0.0249 | 0.0369 | 0.0551 | 0.0733 | 65% |
| Sr–Cu | 3.940 | 1 | 0.0069 | 0.0196 | 0.0377 | 0.0560 | 0.0837 | 0.1115 | 33% |
| Sr–Cu | 4.072 | 1 | 0.0119 | 0.0417 | 0.0818 | 0.1222 | 0.1830 | 0.2439 | 31% |
| Sr–Cu | 4.561 | 1 | 0.0085 | 0.0271 | 0.0527 | 0.0787 | 0.1177 | 0.1568 | 18% |
| Cu–I | 2.540 | 1 | 0.0023 | 0.0029 | 0.0046 | 0.0065 | 0.0095 | 0.0125 | 89% |
| Cu–I | 2.572 | 1 | 0.0025 | 0.0032 | 0.0052 | 0.0074 | 0.0108 | 0.0143 | 91% |
| Cu–I | 2.589 | 1 | 0.0030 | 0.0046 | 0.0079 | 0.0114 | 0.0168 | 0.0223 | 89% |
| Cu–I | 2.622 | 1 | 0.0033 | 0.0059 | 0.0105 | 0.0153 | 0.0227 | 0.0302 | 81% |
| Cu–I | 2.627 | 1 | 0.0029 | 0.0043 | 0.0073 | 0.0105 | 0.0156 | 0.0206 | 86% |
| Cu–I | 2.635 | 1 | 0.0033 | 0.0057 | 0.0101 | 0.0148 | 0.0219 | 0.0291 | 84% |
| Cu–I | 3.160 | 1 | 0.0258 | 0.1097 | 0.2180 | 0.3267 | 0.4897 | 0.6529 | −22% |
| Cu–Au | 2.695 | 1 | 0.0031 | 0.0054 | 0.0096 | 0.0141 | 0.0209 | 0.0278 | 79% |
| Cu–Au | 2.774 | 1 | 0.0041 | 0.0077 | 0.0143 | 0.0210 | 0.0313 | 0.0417 | 83% |
| Cu–Au | 2.841 | 1 | 0.0063 | 0.0196 | 0.0381 | 0.0567 | 0.0849 | 0.1131 | 40% |
| Sr–I | 3.176 | 1 | 0.0026 | 0.0037 | 0.0063 | 0.0092 | 0.0136 | 0.0180 | 85% |
| Sr–I | 3.219 | 1 | 0.0027 | 0.0042 | 0.0072 | 0.0105 | 0.0156 | 0.0207 | 83% |
| Sr–I | 3.236 | 1 | 0.0027 | 0.0043 | 0.0074 | 0.0108 | 0.0161 | 0.0213 | 83% |
| Sr–I | 3.279 | 1 | 0.0030 | 0.0049 | 0.0087 | 0.0128 | 0.0189 | 0.0251 | 82% |
| Sr–I | 3.281 | 1 | 0.0031 | 0.0052 | 0.0092 | 0.0135 | 0.0201 | 0.0267 | 84% |
| Sr–I | 3.288 | 1 | 0.0031 | 0.0051 | 0.0090 | 0.0132 | 0.0196 | 0.0261 | 86% |
| Sr–I | 3.323 | 1 | 0.0032 | 0.0057 | 0.0102 | 0.0150 | 0.0223 | 0.0297 | 81% |
| Sr–I | 3.350 | 1 | 0.0031 | 0.0055 | 0.0098 | 0.0144 | 0.0214 | 0.0284 | 79% |
| Sr–I | 3.378 | 1 | 0.0034 | 0.0063 | 0.0115 | 0.0169 | 0.0251 | 0.0334 | 76% |
| Sr–I | 3.396 | 1 | 0.0035 | 0.0068 | 0.0125 | 0.0185 | 0.0275 | 0.0366 | 75% |
| Sr–I | 3.451 | 1 | 0.0043 | 0.0100 | 0.0189 | 0.0280 | 0.0418 | 0.0556 | 72% |
| Sr–I | 3.459 | 1 | 0.0039 | 0.0082 | 0.0152 | 0.0225 | 0.0335 | 0.0446 | 67% |
| Sr–I | 3.461 | 1 | 0.0046 | 0.0106 | 0.0200 | 0.0297 | 0.0444 | 0.0591 | 61% |
| Sr–Au | 3.281 | 1 | 0.0036 | 0.0083 | 0.0156 | 0.0231 | 0.0344 | 0.0458 | 73% |
| Au–I | 2.560 | 1 | 0.0012 | 0.0015 | 0.0023 | 0.0032 | 0.0047 | 0.0062 | 94% |
| Au–I | 2.565 | 1 | 0.0012 | 0.0015 | 0.0022 | 0.0032 | 0.0046 | 0.0061 | 94% |
| Au–I | 2.568 | 1 | 0.0012 | 0.0014 | 0.0021 | 0.0030 | 0.0044 | 0.0058 | 95% |
| Au–I | 2.578 | 1 | 0.0012 | 0.0015 | 0.0024 | 0.0033 | 0.0048 | 0.0064 | 94% |
| Au–I | 2.597 | 1 | 0.0013 | 0.0016 | 0.0025 | 0.0035 | 0.0052 | 0.0068 | 95% |
| Au–I | 2.623 | 1 | 0.0012 | 0.0015 | 0.0023 | 0.0033 | 0.0048 | 0.0063 | 94% |
| Au–I | 2.628 | 1 | 0.0014 | 0.0019 | 0.0031 | 0.0044 | 0.0064 | 0.0085 | 94% |
| Au–I | 2.637 | 1 | 0.0013 | 0.0016 | 0.0025 | 0.0035 | 0.0051 | 0.0067 | 94% |
| Au–I | 2.640 | 1 | 0.0013 | 0.0016 | 0.0025 | 0.0036 | 0.0052 | 0.0069 | 94% |
| Au–I | 2.650 | 1 | 0.0013 | 0.0016 | 0.0026 | 0.0037 | 0.0054 | 0.0071 | 94% |
| Hg–I | 2.609 | 1 | 0.0012 | 0.0015 | 0.0022 | 0.0032 | 0.0046 | 0.0061 | 94% |
| Hg–I | 2.611 | 1 | 0.0012 | 0.0015 | 0.0023 | 0.0033 | 0.0047 | 0.0063 | 94% |
| Hg–I | 2.619 | 1 | 0.0012 | 0.0015 | 0.0023 | 0.0033 | 0.0047 | 0.0063 | 94% |
| Hg–I | 2.622 | 1 | 0.0012 | 0.0015 | 0.0023 | 0.0033 | 0.0048 | 0.0063 | 95% |
| Hg–I | 2.623 | 1 | 0.0012 | 0.0016 | 0.0026 | 0.0036 | 0.0053 | 0.0070 | 94% |
| Hg–I | 2.626 | 1 | 0.0012 | 0.0015 | 0.0024 | 0.0034 | 0.0050 | 0.0065 | 95% |
| Hg–I | 2.627 | 1 | 0.0012 | 0.0016 | 0.0026 | 0.0036 | 0.0053 | 0.0070 | 95% |
| Hg–I | 2.634 | 1 | 0.0013 | 0.0016 | 0.0026 | 0.0037 | 0.0054 | 0.0071 | 94% |
| Hg–I | 2.637 | 1 | 0.0013 | 0.0016 | 0.0026 | 0.0037 | 0.0054 | 0.0071 | 95% |
| Hg–I | 2.644 | 1 | 0.0013 | 0.0018 | 0.0029 | 0.0041 | 0.0061 | 0.0080 | 95% |
| Hg–I | 2.645 | 1 | 0.0013 | 0.0017 | 0.0028 | 0.0040 | 0.0058 | 0.0077 | 93% |
| Hg–I | 2.654 | 1 | 0.0013 | 0.0018 | 0.0028 | 0.0040 | 0.0059 | 0.0078 | 93% |
| Au–Au | 2.995 | 1 | 0.0031 | 0.0077 | 0.0148 | 0.0220 | 0.0329 | 0.0438 | 75% |
| Au–Au | 3.210 | 1 | 0.0064 | 0.0232 | 0.0458 | 0.0686 | 0.1027 | 0.1369 | 34% |
| Au–Au | 3.476 | 1 | 0.0049 | 0.0173 | 0.0340 | 0.0508 | 0.0761 | 0.1014 | 36% |

Where a shell is narrow, a measurement sees its thermal σ² and the static variance of its lengths added together. By kind, and split at any gap of over 0.2 Å, these are:

| Pair | Contacts in the primitive cell | Mean length (Å) | Static variance (Å²) | Thermal σ² at 20 K (Å²) | At 300 K | Range of lengths (Å) | Range of σ² at 300 K |
| --- | --- | --- | --- | --- | --- | --- | --- |
| Cu–Cu | 1 | 2.659 | 0.0000 | 0.0055 | 0.0313 | 2.659 to 2.659 | 0.0313 to 0.0313 |
| Sr–Cu from 3.46 Å | 1 | 3.459 | 0.0000 | 0.0056 | 0.0369 | 3.459 to 3.459 | 0.0369 to 0.0369 |
| Sr–Cu from 3.94 Å | 2 | 4.006 | 0.0044 | 0.0094 | 0.0891 | 3.940 to 4.072 | 0.0560 to 0.1222 |
| Sr–Cu from 4.56 Å | 1 | 4.561 | 0.0000 | 0.0085 | 0.0787 | 4.561 to 4.561 | 0.0787 to 0.0787 |
| Cu–I from 2.54 Å | 6 | 2.597 | 0.0012 | 0.0029 | 0.0110 | 2.540 to 2.635 | 0.0065 to 0.0153 |
| Cu–I from 3.16 Å | 1 | 3.160 | 0.0000 | 0.0258 | 0.3267 | 3.160 to 3.160 | 0.3267 to 0.3267 |
| Cu–Au | 3 | 2.770 | 0.0036 | 0.0045 | 0.0306 | 2.695 to 2.841 | 0.0141 to 0.0567 |
| Sr–I | 13 | 3.331 | 0.0082 | 0.0033 | 0.0165 | 3.176 to 3.461 | 0.0092 to 0.0297 |
| Sr–Au | 1 | 3.281 | 0.0000 | 0.0036 | 0.0231 | 3.281 to 3.281 | 0.0231 to 0.0231 |
| Au–I | 10 | 2.605 | 0.0011 | 0.0013 | 0.0035 | 2.560 to 2.650 | 0.0030 to 0.0044 |
| Hg–I | 12 | 2.629 | 0.0002 | 0.0013 | 0.0036 | 2.609 to 2.654 | 0.0032 to 0.0041 |
| Au–Au from 3.00 Å | 1 | 2.995 | 0.0000 | 0.0031 | 0.0220 | 2.995 to 2.995 | 0.0220 to 0.0220 |
| Au–Au from 3.21 Å | 1 | 3.210 | 0.0000 | 0.0064 | 0.0686 | 3.210 to 3.210 | 0.0686 to 0.0686 |
| Au–Au from 3.48 Å | 1 | 3.476 | 0.0000 | 0.0049 | 0.0508 | 3.476 to 3.476 | 0.0508 to 0.0508 |

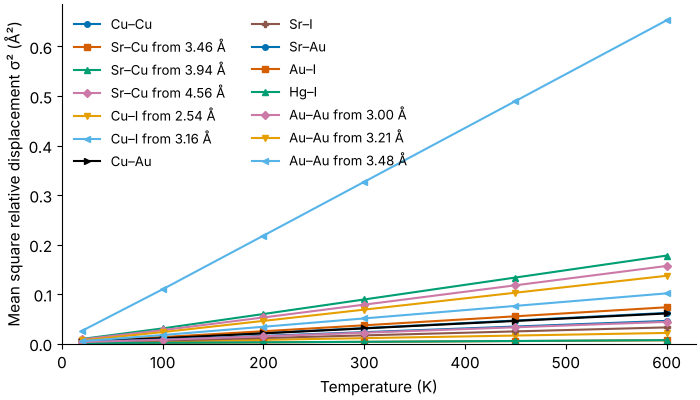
The mean σ² of each kind of near contact in S708. A stiff bond has a small value that rises slowly.

#### Pair distribution

Every pair within 13.5 Å adds a Gaussian of variance σ² at its distance. With ρᵢⱼ(r) the pairs of two elements per Å and per atom, each counted from both of its atoms, ρ the atoms per Å³ and w an element's weight, G(r) = Σ wᵢ·wⱼ·ρᵢⱼ(r)/(⟨w⟩²·r) − 4πr·ρ. Here ρ = 1/37.564. For X-rays w is taken as the atomic number, and for neutrons it is the natural element's scattering length in pymatgen's table. At 300 K, in 1/Å²:

| r (Å) | X-rays | neutrons |
| --- | --- | --- |
| 1.20 | −0.40 | −0.40 |
| 1.30 | −0.43 | −0.43 |
| 1.40 | −0.47 | −0.47 |
| 1.50 | −0.50 | −0.50 |
| 1.60 | −0.53 | −0.53 |
| 1.70 | −0.57 | −0.57 |
| 1.80 | −0.60 | −0.60 |
| 1.90 | −0.63 | −0.63 |
| 2.00 | −0.67 | −0.67 |
| 2.10 | −0.70 | −0.70 |
| 2.20 | −0.73 | −0.73 |
| 2.30 | −0.76 | −0.74 |
| 2.40 | −0.73 | −0.68 |
| 2.50 | 0.07 | 0.12 |
| 2.60 | 2.71 | 2.70 |
| 2.70 | 0.89 | 1.03 |
| 2.80 | −0.60 | −0.48 |
| 2.90 | −0.64 | −0.60 |
| 3.00 | −0.55 | −0.53 |
| 3.10 | −0.36 | −0.31 |
| 3.20 | −0.13 | −0.02 |
| 3.30 | 0.01 | 0.13 |
| 3.40 | −0.01 | 0.08 |
| 3.50 | −0.05 | −0.03 |
| 3.60 | −0.04 | −0.09 |
| 3.70 | 0.00 | −0.11 |
| 3.80 | −0.01 | −0.12 |
| 3.90 | 0.03 | −0.06 |
| 4.00 | 0.23 | 0.12 |
| 4.10 | 0.54 | 0.39 |
| 4.20 | 0.83 | 0.65 |
| 4.30 | 0.96 | 0.76 |
| 4.40 | 0.85 | 0.68 |
| 4.50 | 0.57 | 0.46 |
| 4.60 | 0.22 | 0.17 |
| 4.70 | −0.09 | −0.10 |
| 4.80 | −0.31 | −0.29 |
| 4.90 | −0.42 | −0.40 |
| 5.00 | −0.41 | −0.39 |
| 5.10 | −0.27 | −0.28 |
| 5.20 | −0.05 | −0.11 |
| 5.30 | −0.05 | −0.08 |
| 5.40 | −0.22 | −0.17 |
| 5.50 | −0.27 | −0.19 |
| 5.60 | −0.29 | −0.21 |
| 5.70 | −0.31 | −0.23 |
| 5.80 | −0.32 | −0.23 |
| 5.90 | −0.28 | −0.21 |
| 6.00 | −0.19 | −0.14 |
| 6.10 | −0.08 | −0.05 |
| 6.20 | −0.02 | 0.00 |
| 6.30 | −0.03 | −0.01 |
| 6.40 | −0.11 | −0.10 |
| 6.50 | −0.23 | −0.22 |
| 6.60 | −0.31 | −0.32 |
| 6.70 | −0.34 | −0.37 |
| 6.80 | −0.31 | −0.35 |
| 6.90 | −0.21 | −0.27 |
| 7.00 | −0.08 | −0.14 |
| 7.10 | 0.08 | 0.01 |
| 7.20 | 0.23 | 0.16 |
| 7.30 | 0.34 | 0.28 |
| 7.40 | 0.40 | 0.35 |
| 7.50 | 0.40 | 0.35 |
| 7.60 | 0.35 | 0.30 |
| 7.70 | 0.26 | 0.21 |
| 7.80 | 0.16 | 0.11 |
| 7.90 | 0.06 | 0.03 |
| 8.00 | 0.00 | −0.02 |

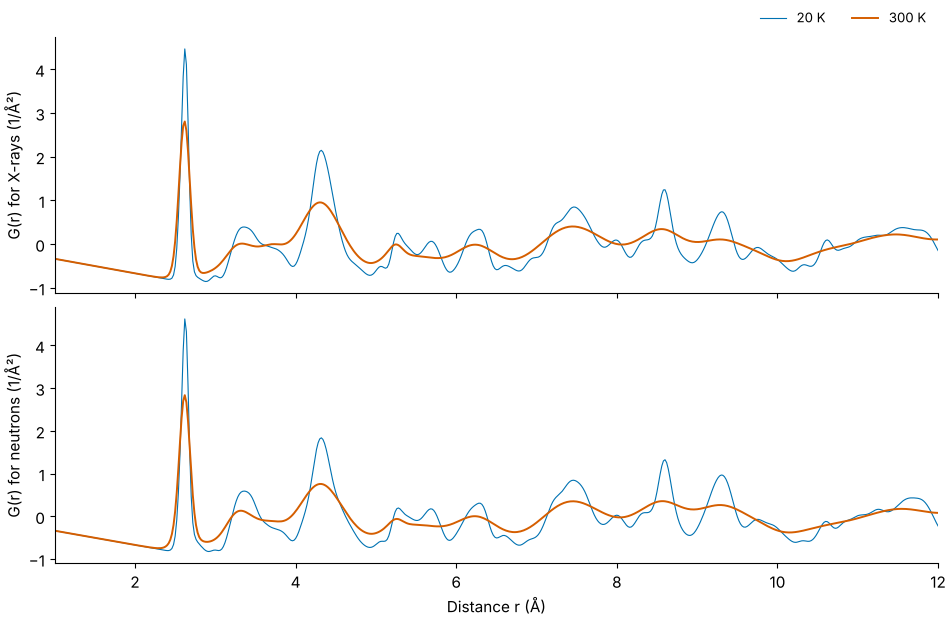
The reduced pair distribution function of S708 at 20 and 300 K, weighted for X-rays and for neutrons. The peaks' widths come from harmonic vibration alone, with no instrument's blur.

#### Kinetic energies and isotopes

An atom's kinetic energy K is half of its share of every mode's energy, and its mean force constant is its mass times its mean square angular frequency. K exceeds the classical 3kT/2 by an amount that, when hot, goes as the force constant over the mass, so among one element's sites the stiffest draws the heavy isotopes most. Modes too soft to count elsewhere are given their classical energy here. For a nominal isotope one unit heavier than the element's mean mass m, whether or not it has one, ln β = (K/kT − 3/2)/(m + 1), to first order in the mass. For the first site below at 300 K that is (39.984/25.852 − 1.5)/(63.55 + 1) = 0.72×10⁻³. Between two phases at equilibrium the difference of their 1000 ln β is the vibrational part of the fractionation, per thousand. In the heaviest elements the nucleus's size matters more.

| Element | Atoms | Nearest neighbour (Å) | K at 20 K (meV) | K at 300 K | K at 600 K | Force constant (N/m) | 1000 ln β at 300 K | At 600 K |
| --- | --- | --- | --- | --- | --- | --- | --- | --- |
| Cu | 1 | 2.540 | 10.814 | 39.984 | 78.164 | 61 | 0.72 | 0.18 |
| Cu | 1 | 2.572 | 9.426 | 39.766 | 78.054 | 50 | 0.59 | 0.15 |
| Sr | 1 | 3.176 | 9.174 | 39.583 | 77.960 | 56 | 0.35 | 0.09 |
| Sr | 1 | 3.219 | 9.411 | 39.640 | 77.989 | 60 | 0.38 | 0.09 |
| I | 1 | 2.622 | 7.105 | 39.390 | 77.864 | 62 | 0.18 | 0.05 |
| I | 1 | 2.623 | 7.797 | 39.458 | 77.898 | 69 | 0.21 | 0.05 |
| I | 1 | 2.540 | 7.952 | 39.455 | 77.896 | 69 | 0.20 | 0.05 |
| I | 1 | 2.619 | 7.158 | 39.398 | 77.868 | 63 | 0.19 | 0.05 |
| I | 1 | 2.650 | 7.627 | 39.398 | 77.868 | 63 | 0.19 | 0.05 |
| I | 1 | 2.597 | 7.734 | 39.439 | 77.888 | 67 | 0.20 | 0.05 |
| I | 1 | 2.589 | 7.210 | 39.307 | 77.822 | 54 | 0.16 | 0.04 |
| I | 1 | 2.565 | 9.710 | 39.870 | 78.107 | 111 | 0.33 | 0.08 |
| I | 1 | 2.623 | 7.159 | 39.391 | 77.865 | 62 | 0.19 | 0.05 |
| I | 1 | 2.644 | 7.220 | 39.379 | 77.858 | 61 | 0.18 | 0.05 |
| I | 1 | 2.611 | 7.506 | 39.451 | 77.895 | 68 | 0.20 | 0.05 |
| I | 1 | 2.627 | 7.217 | 39.403 | 77.871 | 63 | 0.19 | 0.05 |
| I | 1 | 2.634 | 7.709 | 39.452 | 77.895 | 68 | 0.20 | 0.05 |
| I | 1 | 2.637 | 7.689 | 39.433 | 77.885 | 66 | 0.20 | 0.05 |
| I | 1 | 2.572 | 7.009 | 39.307 | 77.822 | 54 | 0.16 | 0.04 |
| I | 1 | 2.626 | 7.176 | 39.386 | 77.862 | 62 | 0.18 | 0.05 |
| I | 1 | 2.640 | 8.093 | 39.466 | 77.902 | 70 | 0.21 | 0.05 |
| I | 1 | 2.568 | 8.216 | 39.569 | 77.954 | 80 | 0.24 | 0.06 |
| I | 1 | 2.628 | 8.076 | 39.484 | 77.911 | 72 | 0.21 | 0.05 |
| I | 1 | 2.560 | 8.982 | 39.681 | 78.011 | 92 | 0.27 | 0.07 |
| I | 1 | 2.645 | 7.365 | 39.387 | 77.862 | 62 | 0.18 | 0.05 |
| I | 1 | 2.609 | 7.392 | 39.441 | 77.890 | 67 | 0.20 | 0.05 |
| I | 1 | 2.637 | 7.491 | 39.412 | 77.875 | 64 | 0.19 | 0.05 |
| I | 1 | 2.654 | 7.056 | 39.351 | 77.844 | 58 | 0.17 | 0.04 |
| Au | 1 | 2.597 | 6.735 | 39.359 | 77.849 | 92 | 0.11 | 0.03 |
| Au | 1 | 2.560 | 6.714 | 39.423 | 77.882 | 102 | 0.13 | 0.03 |
| Au | 1 | 2.623 | 10.044 | 39.962 | 78.154 | 187 | 0.23 | 0.06 |
| Au | 1 | 2.568 | 7.002 | 39.441 | 77.891 | 105 | 0.13 | 0.03 |
| Hg | 1 | 2.645 | 6.061 | 39.329 | 77.834 | 89 | 0.11 | 0.03 |
| Hg | 1 | 2.619 | 6.409 | 39.399 | 77.870 | 100 | 0.12 | 0.03 |
| Hg | 1 | 2.609 | 6.464 | 39.431 | 77.886 | 105 | 0.13 | 0.03 |
| Hg | 1 | 2.623 | 6.342 | 39.390 | 77.865 | 99 | 0.12 | 0.03 |
| Hg | 1 | 2.622 | 6.431 | 39.404 | 77.872 | 101 | 0.12 | 0.03 |
| Hg | 1 | 2.637 | 6.224 | 39.354 | 77.847 | 93 | 0.11 | 0.03 |

### Limits

As a test, six supercells were drawn from the harmonic phonons' own distribution of displacements, with zero-point motion. This is the rms force that the harmonic constants miss in them, as a share of the whole, at the first of 100, 300 and 600 K where it passes 40%. A large share need not shift an element's mean frequency much.

| T (K) | All atoms of S708 | Cu | Sr | I | Au | Hg |
| --- | --- | --- | --- | --- | --- | --- |
| 100 | 28% | 44% | 21% | 28% | 22% | 30% |
| 300 | 56% | 85% | 44% | 55% | 38% | 58% |

The motion is harmonic, so the peaks are symmetric. These values have no error bar of their own. With the force constants interpolated between the supercell's own wave vectors, S708 has imaginary modes down to 0.01i THz, which are left out of any sum that meets them. They may be artefacts of that interpolation. In S708 56% of the rms force at 300 K isn't harmonic, so its values at that temperature and above are rough. For Cu in S708 44% of the rms force isn't harmonic at 100 K, so that element's motion is rough from there. No separate long-range electric term is added to the phonons, so the splitting of longitudinal from transverse optical modes is missing at Γ and rough near it. Neutrons are strongly absorbed by natural Hg, and that absorption is left out.

## Optical properties of SrCuHg3Au2I12 in polymorph S708

It is one ordered structure, in space group P1.

#### Set-up

The cell has 38 atoms, and these vectors in Å, which fix the axes x, y and z and all fractional coordinates: a₁ = (8.6727, -0.0428, 0.0382); a₂ = (-0.0300, 13.4527, 0.0374); a₃ = (3.9927, 6.0272, 12.6204). The ground state is that of r²SCAN+rVV10 in VASP, at 600 eV on a 3×2×2 mesh, with 406 valence electrons.

```
       N       E                     dE             d eps       ncg     rms          rms(c)
DAV:   1    -0.116166654116E+04   -0.11617E+04   -0.44034E+01  6090   0.443E+01    0.659E+01
DAV:   2    -0.131590517071E+04   -0.15424E+03   -0.39872E+03  6510   0.131E+02    0.451E+02
DAV:   3    -0.131577761426E+04    0.12756E+00   -0.22864E+02  6630   0.399E+01    0.351E+02
DAV:   4    -0.120099282324E+04    0.11478E+03   -0.14941E+02  6120   0.444E+01    0.135E+02
DAV:   5    -0.116574118479E+04    0.35252E+02   -0.94879E+01  5490   0.320E+01    0.277E+01
DAV:   6    -0.116103486842E+04    0.47063E+01   -0.12533E+01  6285   0.235E+01    0.181E+01
DAV:   7    -0.115834114408E+04    0.26937E+01   -0.40392E+00  6210   0.774E+00    0.142E+01
DAV:   8    -0.115325790114E+04    0.50832E+01   -0.89490E+00  6450   0.117E+01    0.107E+01
DAV:   9    -0.115234533094E+04    0.91257E+00   -0.42001E+00  7080   0.107E+01    0.892E+00
DAV:  10    -0.115227860030E+04    0.66731E-01   -0.74169E-01  6945   0.317E+00    0.831E+00
DAV:  11    -0.115230286649E+04   -0.24266E-01   -0.49641E-01  5100   0.511E+00    0.584E+00
DAV:  12    -0.115187804502E+04    0.42482E+00   -0.72107E-01  5595   0.124E+01    0.374E+00
DAV:  13    -0.115190956702E+04   -0.31522E-01   -0.57697E-01  6345   0.155E+00    0.317E+00
DAV:  14    -0.115191306243E+04   -0.34954E-02   -0.39776E-02  5445   0.100E+00    0.283E+00
DAV:  15    -0.115191208758E+04    0.97484E-03   -0.23173E-02  4905   0.131E+00    0.297E+00
DAV:  16    -0.115190546885E+04    0.66187E-02   -0.52249E-02  5145   0.206E+00    0.197E+00
DAV:  17    -0.115189928308E+04    0.61858E-02   -0.34667E-02  6975   0.850E-01    0.136E+00
DAV:  18    -0.115189855660E+04    0.72648E-03   -0.10879E-02  5895   0.337E-01    0.126E+00
DAV:  19    -0.115189805887E+04    0.49773E-03   -0.86722E-04  5985   0.129E-01    0.125E+00
DAV:  20    -0.115189781023E+04    0.24865E-03   -0.52352E-05  4035   0.397E-02    0.123E+00
DAV:  21    -0.115189158469E+04    0.62255E-02   -0.12405E-02  6705   0.108E+00    0.729E-01
DAV:  22    -0.115189132976E+04    0.25492E-03   -0.97159E-03  6615   0.396E-01    0.518E-01
DAV:  23    -0.115189148202E+04   -0.15226E-03   -0.15877E-03  5460   0.131E-01    0.435E-01
DAV:  24    -0.115189150656E+04   -0.24540E-04   -0.11095E-04  5400   0.476E-02    0.423E-01
DAV:  25    -0.115189163013E+04   -0.12357E-03   -0.88073E-04  4125   0.279E-01    0.362E-01
DAV:  26    -0.115189153958E+04    0.90551E-04   -0.42148E-04  5280   0.137E-01    0.270E-01
DAV:  27    -0.115189143108E+04    0.10850E-03   -0.28516E-04  4785   0.165E-01    0.220E-01
DAV:  28    -0.115189144780E+04   -0.16725E-04   -0.13945E-04  4200   0.319E-02    0.210E-01
DAV:  29    -0.115189145498E+04   -0.71705E-05   -0.83142E-06  2760   0.299E-02
   1 F= -.11518915E+04 E0= -.11518915E+04  d E =-.173359E-08
```

Its density was then held while many empty bands were found on other meshes. ε₂ is the sum of the squared dipoles of all the vertical transitions at each energy, integrated by tetrahedra, and ε₁ follows from it by the Kramers–Kronig relation. This treats electrons and holes as independent, so it has no excitons, no local fields and no transitions that need a phonon. These are the optical run's main settings.

```
ENCUT = 600
NBANDS = 605
ISMEAR = -5
SIGMA = 0.03
METAGGA = R2SCAN
LUSE_VDW = True
BPARAM = 11.95
CPARAM = 0.0093
ICHARG = 11
LOPTICS = True
OMEGAMAX = 120
NEDOS = 12001
CSHIFT = 1e-06
```

#### Convergence

On the 2×2×2 mesh VASP's real part begins with the static tensor:

```
  frequency dependent      REAL DIELECTRIC FUNCTION (independent particle, no local field effects) density-density
     E(ev)        X           Y           Z          XY          YZ          ZX
    0.000000    6.537282    7.165631    5.319433   -0.207588    0.845409   -0.424616
```

On the 3×2×2 mesh VASP's real part begins with the static tensor:

```
  frequency dependent      REAL DIELECTRIC FUNCTION (independent particle, no local field effects) density-density
     E(ev)        X           Y           Z          XY          YZ          ZX
    0.000000    6.739540    7.103642    5.337587   -0.219735    0.859991   -0.451847
```

| Mesh | Distinct points | Bands | Complete to (eV) | Least direct gap (eV) | ε₁(0) along x | Along y | Along z | Mean |
| --- | --- | --- | --- | --- | --- | --- | --- | --- |
| 2×2×2 | 8 | 660 | 24.82 | 0.344 | 6.537 | 7.166 | 5.319 | 6.341 |
| 3×2×2 | 8 | 660 | 24.69 | 0.344 | 6.740 | 7.104 | 5.338 | 6.394 |

A run is complete up to its top band's lowest level, measured from the valence top. VASP rounds the number of bands up to suit its processors, so two meshes can have unlike numbers. The finer mesh is the one used from here on. As a check, the static limit was also summed directly from the dipoles at the mesh's points, as ε = 1 + (8π e²/V) Σ w r²/ΔE, where r² is the squared dipole as a mean over x, y and z, with e² = 14.400 eV Å, V = 1468.40 Å³ and w each point's weight with its spins. That gives 6.363, against 6.394 from VASP. Up to 22 eV, where both runs are complete, this sum is 6.306 on the coarser mesh and 6.301 on the finer. The table shows how this sum and the oscillator strengths build up with the transitions' energy.

| Up to (eV) | ε₁(0) so far | Electrons' worth of strength |
| --- | --- | --- |
| 1 | 1.613 | 0.21 |
| 2 | 1.915 | 1.01 |
| 3 | 2.390 | 4.29 |
| 4 | 2.984 | 12.14 |
| 5 | 3.739 | 28.66 |
| 6 | 4.425 | 50.57 |
| 7 | 4.959 | 74.38 |
| 8 | 5.261 | 92.37 |
| 10 | 5.748 | 133.95 |
| 12 | 6.008 | 166.81 |
| 14 | 6.132 | 188.85 |
| 16 | 6.206 | 206.29 |
| 18 | 6.250 | 219.69 |
| 20 | 6.279 | 230.78 |
| 22 | 6.301 | 241.44 |
| 24 | 6.327 | 256.16 |
| 26 | 6.342 | 265.67 |
| 28 | 6.351 | 272.62 |
| 30 | 6.357 | 277.77 |
| all | 6.363 | 291.41 |

A complete set of bands would give about the cell's 406 electrons, so 115 are missing, all in transitions above 24.69 eV. One electron's strength at the energy ΔE adds (4π e² ħ²/mV)/ΔE² = 0.94 eV²/ΔE² to the static permittivity. So the permittivity here is too low, by at most 115 × 0.94/24.69² = 0.18, and by less as far as those transitions lie higher.

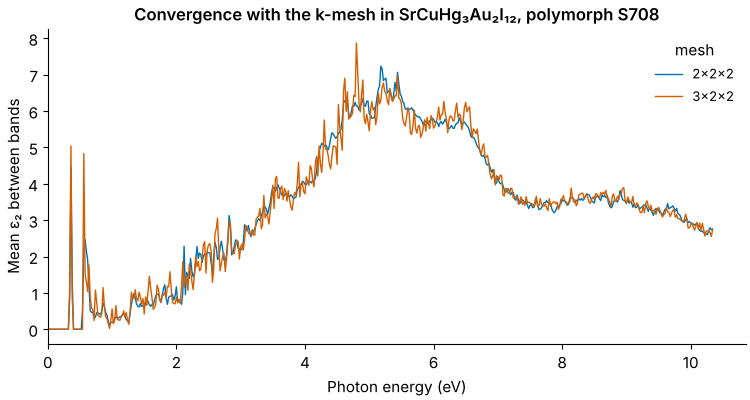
The mean ε₂ of transitions between bands on each k-mesh, as calculated, with no shift and no further smoothing.

#### The gap

The band edges were sought on the finer mesh and in a further run at the held density, at Γ and at the band edges' own points. These are VASP's levels in eV round the gap, where the edges and the least direct gap lie.

```
 k-point     2 :       0.0000    0.0000    0.0000
  band No.  band energies     occupation
    202       2.2068      2.00000
    203       2.4697      2.00000
    204       2.8163      0.00000
    205       3.8662      0.00000
 k-point     3 :       0.3333    0.5000    0.0000
  band No.  band energies     occupation
    202       2.1505      2.00000
    203       2.3538      2.00000
    204       2.7023      0.00000
    205       4.0435      0.00000
 k-point     1 :       0.0000    0.0000    0.5000
  band No.  band energies     occupation
    202       2.1761      2.00000
    203       2.4673      2.00000
    204       2.8113      0.00000
    205       3.8728      0.00000
```

So r²SCAN+rVV10 has the valence top at Γ and the conduction bottom at (0.333, 0.5, 0), and its gap is 2.7023 − 2.4697 = 0.233 eV. The least direct gap is 0.344 eV, at (0, 0, 0.5).

A semilocal functional tends to make gaps too narrow, so the levels were calculated again in the hybrid HSE06. A gap needs fewer k-points than a spectrum does. It was run at 500 eV on a 2×2×1 mesh, with the band edges' own points added at no weight where the mesh lacks them. r²SCAN was run first with the same settings and no rVV10, to give the starting orbitals and a gap to compare with.

```
 k-point     1 :       0.0000    0.0000    0.0000
  band No.  band energies     occupation
    202       2.2209      2.00000
    203       2.4850      2.00000
    204       2.8323      0.00000
    205       3.8892      0.00000
 k-point     4 :       0.5000    0.5000    0.0000
  band No.  band energies     occupation
    202       2.1437      2.00000
    203       2.3425      2.00000
    204       2.6917      0.00000
    205       4.1397      0.00000
```

Its gap is 2.6917 − 2.4850 = 0.207 eV, and its least direct gap among these few points 0.347 eV. The hybrid then took these settings and cycles.

```
ENCUT = 500
NBANDS = 220
GGA = PE
LHFCALC = True
HFSCREEN = 0.20787
PRECFOCK = Fast
```

```
       N       E                     dE             d eps       ncg     rms          rms(c)
DAV:   1    -0.948296796192E+02   -0.94830E+02   -0.57749E+00  3600   0.195E+01    0.881E+00
DAV:   2    -0.949922157562E+02   -0.16254E+00   -0.15126E+00  3720   0.551E+00    0.872E+00
DAV:   3    -0.949888408795E+02    0.33749E-02   -0.15156E-01  3710   0.246E+00    0.758E+00
DAV:   4    -0.949860845906E+02    0.27563E-02   -0.63100E-02  3480   0.124E+00    0.667E+00
DAV:   5    -0.949852537765E+02    0.83081E-03   -0.15209E-02  2660   0.626E-01    0.518E+00
DAV:   6    -0.949841113450E+02    0.11424E-02   -0.25186E-03  1740   0.352E-01    0.389E+00
DAV:   7    -0.949835845689E+02    0.52678E-03   -0.19616E-03  1600   0.247E-01    0.295E+00
DAV:   8    -0.949833006865E+02    0.28388E-03   -0.83920E-04  1250   0.225E-01
   1 F= -.94983301E+02 E0= -.94983301E+02  d E =-.677655E-13
```

These are its levels at every point that was run.

```
 k-point     1 :       0.0000    0.0000    0.0000
  band No.  band energies     occupation
    202       1.6831      2.00000
    203       1.9614      2.00000
    204       2.9926      0.00000
    205       4.1587      0.00000
 k-point     2 :       0.5000    0.0000    0.0000
  band No.  band energies     occupation
    202       1.5727      2.00000
    203       1.7669      2.00000
    204       2.8458      0.00000
    205       4.4721      0.00000
 k-point     3 :       0.0000    0.5000    0.0000
  band No.  band energies     occupation
    202       1.6609      2.00000
    203       1.9548      2.00000
    204       3.0072      0.00000
    205       4.2892      0.00000
 k-point     4 :       0.5000    0.5000    0.0000
  band No.  band energies     occupation
    202       1.5873      2.00000
    203       1.7869      2.00000
    204       2.8211      0.00000
    205       4.4346      0.00000
 k-point     5 :       0.3333    0.5000    0.0000
  band No.  band energies     occupation
    202       1.6260      2.00000
    203       1.8157      2.00000
    204       2.8586      0.00000
    205       4.3534      0.00000
```

The valence top lies at Γ and the conduction bottom at (0.5, 0.5, 0), so the gap is 2.8211 − 1.9614 = 0.860 eV. Among these points the least direct gap is 1.031 eV, at Γ. At the same settings the hybrid thus changes the gap by +0.653 eV. Those settings, with no rVV10, a lower cutoff and fewer points, take the gap from r²SCAN+rVV10's 0.233 to 0.207 eV, which no error bar here covers. Against the gap of the spectrum's own bands, HSE06's lies 0.8597 − 0.2326 = 0.6271 eV higher. Moving all their empty levels up by that puts their least direct gap at 0.344 + 0.627 = 0.97 eV.

For an error bar both were run again on a 2×1×1 mesh. First r²SCAN, then HSE06:

```
 k-point     1 :       0.0000    0.0000    0.0000
  band No.  band energies     occupation
    202       2.2294      2.00000
    203       2.4949      2.00000
    204       2.8302      0.00000
    205       3.8879      0.00000
 k-point     2 :       0.5000    0.0000    0.0000
  band No.  band energies     occupation
    202       2.1473      2.00000
    203       2.3454      2.00000
    204       2.7152      0.00000
    205       4.1696      0.00000
```

```
 k-point     1 :       0.0000    0.0000    0.0000
  band No.  band energies     occupation
    202       1.6844      2.00000
    203       1.9649      2.00000
    204       2.9943      0.00000
    205       4.1592      0.00000
 k-point     2 :       0.5000    0.0000    0.0000
  band No.  band energies     occupation
    202       1.5729      2.00000
    203       1.7699      2.00000
    204       2.8475      0.00000
    205       4.4717      0.00000
```

Here the gaps are 2.7152 − 2.4949 = 0.220 eV and 2.8475 − 1.9649 = 0.883 eV, so the hybrid's change is +0.662 eV. HSE06's gaps on the two meshes differ by |0.8597 − 0.8826| = 0.0229 eV.

Heavy atoms' orbitals make up part of the band edges, so r²SCAN was also run with spinors and spin–orbit coupling, self-consistently on a 2×1×1 mesh with the band edges' own points added. Without the coupling it gave edges that are already printed above. These are the edges with it, where each level holds one electron.

```
 k-point     1 :       0.0000    0.0000    0.0000
  band No.  band energies     occupation
    403       2.2847      1.00000
    404       2.2847      1.00000
    405       2.5462      1.00000
    406       2.5462      1.00000
    407       2.8873      0.00000
    408       2.8873      0.00000
    409       3.9084      0.00000
    410       3.9084      0.00000
 k-point     3 :       0.3333    0.5000    0.0000
  band No.  band energies     occupation
    403       2.2051      1.00000
    404       2.2391      1.00000
    405       2.4189      1.00000
    406       2.4336      1.00000
    407       2.7716      0.00000
    408       2.7791      0.00000
    409       4.0674      0.00000
    410       4.0849      0.00000
```

The gap goes from 2.7152 − 2.4949 = 0.220 eV to 2.7716 − 2.5462 = 0.225 eV, a change of +0.005 eV. Added to HSE06's gap, that gives 0.86 eV. The spectrum below leaves the coupling out.

#### Which transitions are allowed

A transition's oscillator strength along an axis is f = ΔE |r|² / (ħ²/2m), with r the dipole between its two states, read from VASP's file WAVEDER. It is added up over degenerate levels, for one spin. ħ²/2m is 3.810 eV Å². Here and below, physical constants are CODATA's. V1 is the highest filled band and C1 the lowest empty one. Here a transition counts as allowed if f reaches 0.05 along some axis, as forbidden if it stays under 0.001, and as weak in between. These are the lowest at the points of the further run, among those from at most the 11 highest filled bands to at most the 7 lowest empty ones, with r²SCAN+rVV10's own energies.

At (0, 0, 0.5):

| ΔE (eV) | From | To | r² along x, y, z (Å²) | f along x | f along y | f along z | Kind |
| --- | --- | --- | --- | --- | --- | --- | --- |
| 0.344 | V1 (Cu d 49% and I p 41%) | C1 (I p 61% and Au d 34%) | 0.3842, 0.3427, 0.0809 | 0.0347 | 0.0309 | 0.0073 | weak |
| 0.635 | V2 (Cu d 51%, I p 33% and Au d 12%) | C1 (I p 61% and Au d 34%) | 0.1219, 0.4654, 0.0023 | 0.0203 | 0.0776 | 0.0004 | allowed |
| 0.702 | V3 (Cu d 62% and I p 27%) | C1 (I p 61% and Au d 34%) | 0.0598, 0.0036, 0.0521 | 0.0110 | 0.0007 | 0.0096 | weak |
| 0.830 | V4 (I p 50% and Cu d 35%) | C1 (I p 61% and Au d 34%) | 0.1344, 0.2205, 0.0018 | 0.0293 | 0.0481 | 0.0004 | weak |
| 0.940 | V5 (Cu d 49% and I p 38%) | C1 (I p 61% and Au d 34%) | 0.0074, 0.0181, 0.0171 | 0.0018 | 0.0045 | 0.0042 | weak |
| 1.141 | V6 (Cu d 48% and I p 42%) | C1 (I p 61% and Au d 34%) | 0.0697, 0.0847, 0.0028 | 0.0209 | 0.0253 | 0.0008 | weak |
| 1.169 | V7 (I p 53%, Cu d 21% and Au d 20%) | C1 (I p 61% and Au d 34%) | 0.0038, 0.0039, 0.0002 | 0.0012 | 0.0012 | 0.0001 | weak |
| 1.187 | V8 (Cu d 50%, I p 35% and Au d 11%) | C1 (I p 61% and Au d 34%) | 0.0272, 0.0209, 0.0171 | 0.0085 | 0.0065 | 0.0053 | weak |
| 1.261 | V9 (I p 57% and Cu d 31%) | C1 (I p 61% and Au d 34%) | 0.0001, 0.0047, 0.0176 | 0.0000 | 0.0015 | 0.0058 | weak |
| 1.302 | V10 (Cu d 47% and I p 43%) | C1 (I p 61% and Au d 34%) | 0.0251, 0.0318, 0.0011 | 0.0086 | 0.0109 | 0.0004 | weak |
| 1.334 | V11 (I p 66% and Cu d 13%) | C1 (I p 61% and Au d 34%) | 0.0013, 0.0062, 0.0018 | 0.0004 | 0.0022 | 0.0006 | weak |
| 1.405 | V1 (Cu d 49% and I p 41%) | C2 (I p 46% and Hg s 36%) | 0.0035, 0.0026, 0.0003 | 0.0013 | 0.0010 | 0.0001 | weak |

At Γ:

| ΔE (eV) | From | To | r² along x, y, z (Å²) | f along x | f along y | f along z | Kind |
| --- | --- | --- | --- | --- | --- | --- | --- |
| 0.347 | V1 (Cu d 49% and I p 41%) | C1 (I p 61% and Au d 34%) | 0.3524, 0.3171, 0.0691 | 0.0321 | 0.0288 | 0.0063 | weak |
| 0.610 | V2 (Cu d 49% and I p 36%) | C1 (I p 61% and Au d 34%) | 0.0434, 0.6553, 0.0004 | 0.0069 | 0.1048 | 0.0001 | allowed |
| 0.708 | V3 (Cu d 62% and I p 27%) | C1 (I p 61% and Au d 34%) | 0.0872, 0.0023, 0.0084 | 0.0162 | 0.0004 | 0.0015 | weak |
| 0.855 | V4 (Cu d 45% and I p 44%) | C1 (I p 61% and Au d 34%) | 0.1365, 0.2093, 0.0001 | 0.0306 | 0.0470 | 0.0000 | weak |
| 0.925 | V5 (I p 43%, Cu d 41% and Au d 10%) | C1 (I p 61% and Au d 34%) | 0.0025, 0.1766, 0.0004 | 0.0006 | 0.0429 | 0.0001 | weak |
| 1.117 | V6 (I p 53%, Cu d 20% and Au d 20%) | C1 (I p 61% and Au d 34%) | 0.0543, 0.0029, 0.0114 | 0.0159 | 0.0008 | 0.0033 | weak |
| 1.148 | V7 (Cu d 50% and I p 41%) | C1 (I p 61% and Au d 34%) | 0.0090, 0.0400, 0.0310 | 0.0027 | 0.0121 | 0.0093 | weak |
| 1.186 | V8 (Cu d 43%, I p 40% and Au d 12%) | C1 (I p 61% and Au d 34%) | 0.0286, 0.0352, 0.0215 | 0.0089 | 0.0110 | 0.0067 | weak |
| 1.243 | V9 (I p 60% and Cu d 26%) | C1 (I p 61% and Au d 34%) | 0.1330, 0.0234, 0.0076 | 0.0434 | 0.0076 | 0.0025 | weak |
| 1.298 | V10 (I p 55% and Cu d 35%) | C1 (I p 61% and Au d 34%) | 0.0034, 0.0013, 0.0154 | 0.0011 | 0.0004 | 0.0052 | weak |
| 1.347 | V11 (I p 46% and Cu d 43%) | C1 (I p 61% and Au d 34%) | 0.0762, 0.0000, 0.0002 | 0.0270 | 0.0000 | 0.0001 | weak |
| 1.397 | V1 (Cu d 49% and I p 41%) | C2 (I p 44% and Hg s 37%) | 0.0176, 0.0049, 0.0316 | 0.0064 | 0.0018 | 0.0116 | weak |

At (0.333, 0.5, 0):

| ΔE (eV) | From | To | r² along x, y, z (Å²) | f along x | f along y | f along z | Kind |
| --- | --- | --- | --- | --- | --- | --- | --- |
| 0.349 | V1 (Cu d 54% and I p 37%) | C1 (I p 60% and Au d 33%) | 0.4110, 0.1742, 0.0648 | 0.0376 | 0.0159 | 0.0059 | weak |
| 0.552 | V2 (Cu d 50%, I p 35% and Au d 11%) | C1 (I p 60% and Au d 33%) | 0.1163, 0.5308, 0.0906 | 0.0169 | 0.0769 | 0.0131 | allowed |
| 0.634 | V3 (Cu d 62% and I p 26%) | C1 (I p 60% and Au d 33%) | 0.2133, 0.2532, 0.0922 | 0.0355 | 0.0421 | 0.0153 | weak |
| 0.741 | V4 (Cu d 46% and I p 43%) | C1 (I p 60% and Au d 33%) | 0.0090, 0.2469, 0.0286 | 0.0018 | 0.0480 | 0.0056 | weak |
| 0.875 | V5 (Cu d 41%, I p 39% and Au d 15%) | C1 (I p 60% and Au d 33%) | 0.0086, 0.0827, 0.0643 | 0.0020 | 0.0190 | 0.0148 | weak |
| 0.984 | V6 (Cu d 47% and I p 43%) | C1 (I p 60% and Au d 33%) | 0.1024, 0.1466, 0.0245 | 0.0264 | 0.0378 | 0.0063 | weak |
| 1.040 | V7 (I p 46%, Cu d 39% and Au d 11%) | C1 (I p 60% and Au d 33%) | 0.0140, 0.0572, 0.0012 | 0.0038 | 0.0156 | 0.0003 | weak |
| 1.124 | V8 (I p 44%, Cu d 38% and Au d 12%) | C1 (I p 60% and Au d 33%) | 0.0716, 0.0118, 0.0204 | 0.0211 | 0.0035 | 0.0060 | weak |
| 1.175 | V9 (Cu d 70% and I p 22%) | C1 (I p 60% and Au d 33%) | 0.0070, 0.0026, 0.0090 | 0.0022 | 0.0008 | 0.0028 | weak |
| 1.217 | V10 (Cu d 51%, I p 36% and Au d 10%) | C1 (I p 60% and Au d 33%) | 0.0327, 0.0912, 0.0015 | 0.0104 | 0.0291 | 0.0005 | weak |
| 1.283 | V11 (I p 50%, Cu d 31% and Au d 14%) | C1 (I p 60% and Au d 33%) | 0.0948, 0.0371, 0.0347 | 0.0319 | 0.0125 | 0.0117 | weak |
| 1.690 | V1 (Cu d 54% and I p 37%) | C2 (I p 47% and Hg s 37%) | 0.0039, 0.0236, 0.0249 | 0.0017 | 0.0105 | 0.0111 | weak |

The lowest transition, at (0, 0, 0.5), goes from Cu d 49% and I p 41% to I p 61% and Au d 34%. It is weak, with f = 0.035 along x. The lowest allowed one at the points listed lies 0.208 eV higher, at (0.333, 0.5, 0).

#### The spectrum

These are rows of VASP's imaginary part, every 0.1 eV and then every 0.5, on the 3×2×2 mesh, from just under the gap, before any shift.

```
  frequency dependent IMAGINARY DIELECTRIC FUNCTION (independent particle, no local field effects) density-density
     E(ev)      X         Y         Z        XY        YZ        ZX
    0.100000    0.000000    0.000000    0.000000    0.000000    0.000000    0.000000
    0.200000    0.000000    0.000000    0.000000    0.000000    0.000000    0.000000
    0.300000    0.000000    0.000000    0.000000    0.000000    0.000000    0.000000
    0.400000    0.000000    0.000000    0.000000    0.000000    0.000000    0.000000
    0.500000    0.000000    0.000000    0.000000    0.000000    0.000000    0.000000
    0.600000    0.661007    2.846116    0.381578    0.696587    0.679144    0.066085
    0.700000    0.808287    0.706488    0.172723    0.562232    0.228122    0.019538
    0.800000    0.392752    0.500702    0.170838    0.278399   -0.068446   -0.117061
    0.900000    0.315762    0.463832    0.248473    0.031871    0.153217    0.084017
    1.000000    0.434414    0.892587    0.271304    0.297611    0.442323    0.081003
    1.100000    0.273147    0.392135    0.099409    0.153384    0.121745    0.032943
    1.200000    0.388161    0.205438    0.224538    0.033951    0.101035    0.059234
    1.300000    1.356555    1.592341    0.650572    1.040963    0.850134    0.509932
    1.400000    1.315936    0.634805    0.282302    0.069177    0.314829   -0.034530
    1.500000    0.821448    0.213423    0.187994    0.062364    0.089813   -0.053273
    1.600000    1.519851    1.082897    0.479624    0.035907    0.567476    0.054159
    1.700000    1.474510    1.351893    0.802649    0.300947    0.647061    0.004156
    1.800000    1.000940    1.119354    0.839653    0.132332    0.817638    0.198430
    1.900000    1.598500    2.690774    1.299740   -1.112674    1.514184   -0.800910
    2.000000    0.715117    1.628908    0.639736   -0.212349    0.515805   -0.037498
    2.100000    2.204091    2.505458    1.276495   -0.212433    0.877502   -0.403775
    2.200000    1.050671    2.662503    1.741229   -0.885845    1.524287   -0.371087
    2.300000    1.122680    3.152517    2.004472   -0.543935    1.692124   -0.177887
    2.400000    1.207302    2.580672    2.236700   -0.913436    1.444124   -0.621978
    2.500000    1.148242    2.911572    1.830567   -0.658906    1.388231   -0.249065
    2.600000    1.383974    4.069472    2.926269   -1.105616    1.772766   -0.767673
    2.700000    1.669567    2.090026    1.917909   -0.119005    0.582063   -0.104720
    2.800000    2.576865    3.130272    1.755019   -0.360672    0.637066    0.019945
    2.900000    2.045497    2.460489    1.882980   -0.199759    0.720154   -0.040713
    3.000000    1.857193    2.597486    1.670710   -0.239306    0.229988   -0.079632
    3.100000    2.657164    3.301410    2.376922   -0.674147    0.993016   -0.051443
    3.200000    2.910128    3.007101    1.746554   -0.484560    0.569225   -0.069465
    3.300000    3.481227    4.999934    3.226747   -0.460886    0.881946    0.047313
    3.400000    3.194595    4.365342    2.152471   -1.110329    0.505044   -0.244550
    3.500000    6.091669    5.135717    2.493121   -1.789816    1.230394   -0.845855
    3.600000    5.074157    3.031181    1.418215   -1.087668    0.657334   -0.368670
    3.700000    5.687925    3.851128    1.764458   -1.071146    0.969814   -0.515140
    3.800000    4.037954    4.043749    1.714444   -1.602875    1.222702   -0.601657
    3.900000    5.019402    7.345397    2.795244   -2.772402    3.047571   -1.181837
    4.000000    4.099514    4.737877    2.046862   -1.661847    1.538322   -0.928219
    4.100000    4.645887    5.957847    2.201520   -3.020563    1.926236   -1.218111
    4.200000    4.502266    5.388847    2.329891   -2.286005    1.824995   -1.085686
    4.300000    6.071385    7.821892    3.169732   -3.879202    2.927356   -1.908597
    4.400000    4.320885    5.515054    2.967989   -2.121426    1.747509   -0.769976
    4.500000    4.488818    6.047891    2.708831   -2.470880    1.969927   -0.966060
    4.600000    7.263062    8.894283    3.819657   -4.488595    3.400929   -1.690627
    4.700000    6.352684    8.175284    3.548940   -4.253264    2.352568   -1.444031
    4.800000    8.495588   11.961135    5.408844   -5.937079    3.642241   -2.167867
    4.900000    6.835828    8.802883    4.816370   -3.590222    2.014622   -1.309263
    5.000000    6.484898    6.256195    3.833894   -2.699370    1.033988   -0.522460
    5.100000    6.777911    5.908105    4.180655   -2.014372    0.481578   -0.561687
    5.200000    7.798104    6.995981    5.089079   -2.726674    0.778747   -0.452527
    5.300000    7.132491    6.267507    5.110602   -1.601124    0.011646   -0.234397
    5.400000    7.551950    6.543935    5.218265   -1.448719   -0.263662    0.184754
    5.500000    7.825573    5.829959    5.588644    0.113440   -0.280384    0.568330
    5.600000    7.005329    5.607539    5.764454   -0.428544   -0.468889    0.193655
    5.700000    7.057285    6.341625    6.142829    0.220809   -0.592373   -0.012866
    5.800000    5.935149    4.655504    4.858515    0.433345   -0.289559    0.324641
    5.900000    6.214105    5.483950    5.411474    0.828806   -0.441459    0.415748
    6.000000    6.133978    4.803959    5.014771    0.924855   -0.217340    0.237739
    6.100000    5.716651    5.416140    6.022067    0.955441   -0.006429    0.462552
    6.200000    6.068444    5.676463    5.907458    1.016337    0.524826    0.837658
    6.300000    6.224585    5.763660    5.403309    0.986856    0.550933    0.270778
    6.400000    5.791707    6.209463    5.909706    0.822361    0.718445    0.233502
    6.500000    6.752980    6.856041    6.076411    1.678803    0.961496    0.679213
    6.600000    5.357339    5.204231    4.806061    0.488729    0.248148    0.392673
    6.700000    5.172980    5.111688    4.809004    0.405295    0.070823    0.021059
    6.800000    5.037547    4.630744    4.787660    0.298730   -0.011192   -0.015640
    6.900000    3.934800    3.986601    4.360237    0.162830    0.163694    0.141974
    7.000000    4.050316    4.127915    4.197805    0.243867    0.089562   -0.033958
    7.100000    3.627497    3.611904    3.787382    0.033011    0.014225   -0.097468
    7.200000    3.960409    3.618213    3.930114   -0.002806    0.068850   -0.212030
    7.300000    3.714236    3.769676    3.756478   -0.007218   -0.115164   -0.037235
    7.400000    3.321223    3.754783    3.492798    0.380176   -0.220815   -0.141055
    7.500000    3.270677    3.634654    3.632122    0.241006   -0.130666   -0.200434
    7.600000    3.557106    3.485900    3.589512    0.279581   -0.124213   -0.046706
    7.700000    3.449907    3.262549    3.241734    0.091616   -0.339317   -0.109904
    7.800000    3.707674    3.581130    3.820498    0.059415   -0.574144   -0.583064
    7.900000    3.561282    3.196332    3.542980   -0.045443   -0.347672   -0.241247
    8.000000    3.838573    3.512737    3.333901   -0.011269   -0.179048   -0.167693
    8.100000    3.847701    3.490521    3.314527    0.128995   -0.088641   -0.122263
    8.200000    3.567617    3.472892    3.806599    0.058599   -0.107779   -0.173638
    8.300000    3.997626    3.649025    3.842894   -0.212512   -0.195218   -0.139306
    8.400000    3.671079    3.565709    3.825996    0.041105   -0.296497   -0.186492
    8.500000    3.322323    3.305557    3.802263   -0.256351   -0.233982    0.137874
    8.600000    3.752244    3.592135    4.164000   -0.102634   -0.550831   -0.034067
    8.700000    3.499430    3.309413    3.494163   -0.080846   -0.131945    0.072931
    8.800000    3.687905    3.598872    3.880406    0.124892   -0.186639    0.005505
    8.900000    3.623592    3.497876    4.040174    0.053075   -0.164185   -0.048092
    9.000000    3.266883    3.479636    3.571240    0.088946   -0.115589   -0.012384
    9.100000    3.780562    3.566380    3.920315    0.102685   -0.297243    0.026068
    9.200000    3.043506    3.001367    3.776526    0.238082   -0.102831    0.051836
    9.300000    3.136521    3.475864    3.707431    0.336332   -0.052251    0.066790
    9.400000    3.103731    2.937240    3.663447    0.236599   -0.055407    0.251517
    9.500000    3.089587    3.559416    3.599818    0.475985   -0.284047    0.247221
    9.600000    2.751454    2.898353    3.546267    0.321938   -0.470661    0.267047
    9.700000    3.176205    3.098618    3.369808    0.290426   -0.186829    0.124718
    9.800000    3.059331    2.845274    3.275855    0.485537   -0.371129    0.173139
    9.900000    2.671791    2.879369    3.399646    0.399400   -0.079344    0.164287
   10.000000    2.603806    2.760835    3.318988    0.204511   -0.165293    0.113663
   10.100000    3.080437    2.574292    3.320031    0.488179   -0.300958    0.278946
   10.200000    2.549512    2.624633    2.941169    0.296502   -0.338347    0.203790
   10.300000    2.563783    2.444240    2.875184    0.237254   -0.387570    0.239113
   10.500000    2.400879    2.326930    2.798216    0.329825   -0.276958    0.315073
   11.000000    2.071096    2.097149    2.383097    0.338247   -0.125635    0.199233
   11.500000    1.931733    1.975138    2.295975    0.100968   -0.088150    0.120876
   12.000000    1.679954    1.730262    1.781060    0.094918   -0.154165    0.039021
   12.500000    1.350309    1.360107    1.389797    0.074346    0.021756   -0.009985
   13.000000    1.218099    1.314570    1.351463    0.123318    0.009848    0.022745
   13.500000    1.037126    1.191463    1.210904    0.023853   -0.071944    0.039489
   14.000000    0.976356    1.025821    1.178470    0.068117   -0.040553    0.021996
   14.500000    1.041388    1.025175    1.013009    0.014935    0.013901   -0.047017
   15.000000    0.874770    0.840686    0.894071    0.018264   -0.022616    0.027253
   15.500000    0.742262    0.792087    0.799044    0.056766   -0.005646    0.015657
   16.000000    0.622179    0.723182    0.754919    0.046356   -0.016590   -0.019211
   16.500000    0.560286    0.628574    0.686389    0.033858   -0.033183   -0.003491
   17.000000    0.550460    0.539992    0.633304    0.038503   -0.021538   -0.004538
   17.500000    0.549838    0.529175    0.588429    0.040509   -0.053743    0.021764
   18.000000    0.496008    0.495070    0.544907    0.041870   -0.041150    0.008777
   18.500000    0.465004    0.438834    0.497936    0.044706   -0.043933    0.023391
   19.000000    0.428167    0.411928    0.453143    0.040922   -0.027274    0.012845
   19.500000    0.397067    0.392228    0.434051    0.039163   -0.020758    0.011710
   20.000000    0.346797    0.371446    0.417787    0.021239   -0.018260    0.005865
   20.500000    0.336788    0.348651    0.382067    0.021971   -0.021787    0.010294
   21.000000    0.347059    0.351419    0.403123    0.030070   -0.018923    0.019336
   21.500000    0.357570    0.368352    0.405657    0.010103   -0.023598    0.003945
   22.000000    0.442351    0.511666    0.538475    0.025713   -0.000039    0.002967
   22.500000    0.418520    0.457136    0.522751    0.025643    0.010097    0.008169
   23.000000    0.538030    0.484546    0.396958    0.010253    0.009908   -0.017955
   23.500000    0.431245    0.332807    0.422203    0.010295   -0.025198    0.034636
   24.000000    0.361915    0.302416    0.347850    0.009255   -0.029913    0.028994
```

Every transition under 30 eV was moved up by the 0.627 eV that brings the gap to HSE06's, with its dipole kept, and ε₁ was found again. That takes the mean static permittivity from 6.39 to 5.48, with principal values from 4.40 to 6.58.

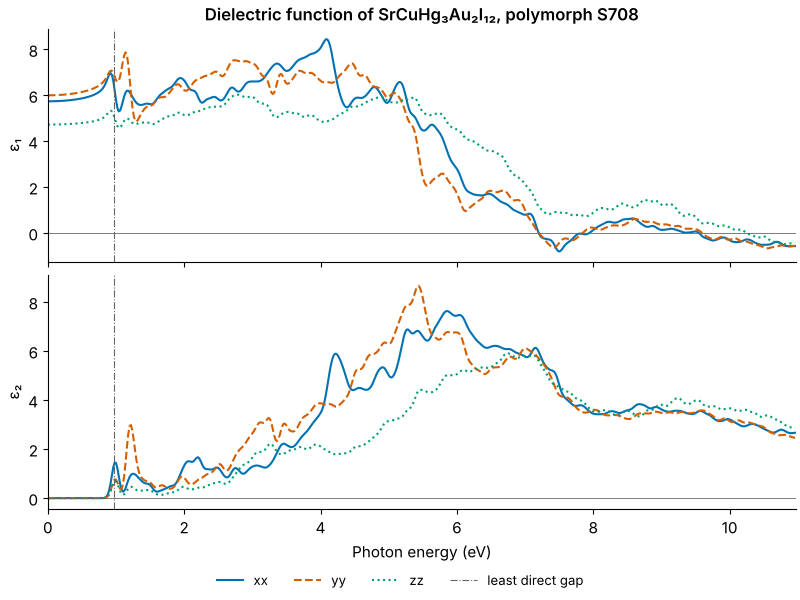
The real (top) and imaginary (bottom) diagonal parts of the dielectric tensor from independent transitions in r²SCAN+rVV10, moved up by 0.63 eV to HSE06's gap, smoothed by 0.05 eV.

The table gives the tensor that results, in the axes above, each value as a mean over 0.02 eV. The complex index is n + ik = √ε, the absorption coefficient is α = 4πk/λ, and the reflectance face on is |(√ε − 1)/(√ε + 1)|². In the table n, k and α are those of the mean of the tensor's diagonal, and R is the mean over its three principal polarisations.

| Energy (eV) | ε₁ xx | ε₁ yy | ε₁ zz | ε₁ xy | ε₁ xz | ε₁ yz | ε₂ xx | ε₂ yy | ε₂ zz | ε₂ xy | ε₂ xz | ε₂ yz | n | k | α (1/µm) | R (%) |
| --- | --- | --- | --- | --- | --- | --- | --- | --- | --- | --- | --- | --- | --- | --- | --- | --- |
| 0.0 | 5.73 | 6.00 | 4.72 | -0.39 | -0.28 | 0.71 | 0.00 | 0.00 | 0.00 | 0.00 | 0.00 | 0.00 | 2.342 | 0.000 | 0.00 | 16.0 |
| 0.1 | 5.74 | 6.00 | 4.72 | -0.39 | -0.28 | 0.71 | 0.00 | 0.00 | 0.00 | 0.00 | 0.00 | 0.00 | 2.343 | 0.000 | 0.00 | 16.0 |
| 0.2 | 5.75 | 6.02 | 4.73 | -0.39 | -0.29 | 0.71 | 0.00 | 0.00 | 0.00 | 0.00 | 0.00 | 0.00 | 2.345 | 0.000 | 0.00 | 16.0 |
| 0.3 | 5.78 | 6.04 | 4.74 | -0.38 | -0.29 | 0.71 | 0.00 | 0.00 | 0.00 | 0.00 | 0.00 | 0.00 | 2.350 | 0.000 | 0.00 | 16.1 |
| 0.4 | 5.81 | 6.08 | 4.76 | -0.37 | -0.30 | 0.72 | 0.00 | 0.00 | 0.00 | 0.00 | 0.00 | 0.00 | 2.356 | 0.000 | 0.00 | 16.2 |
| 0.5 | 5.86 | 6.14 | 4.79 | -0.35 | -0.31 | 0.72 | 0.00 | 0.00 | 0.00 | 0.00 | 0.00 | 0.00 | 2.366 | 0.000 | 0.00 | 16.3 |
| 0.6 | 5.93 | 6.22 | 4.83 | -0.32 | -0.33 | 0.73 | 0.00 | 0.00 | 0.00 | 0.00 | 0.00 | 0.00 | 2.379 | 0.000 | 0.00 | 16.5 |
| 0.7 | 6.04 | 6.33 | 4.88 | -0.26 | -0.37 | 0.73 | 0.00 | 0.00 | 0.00 | 0.00 | 0.00 | 0.00 | 2.398 | 0.000 | 0.00 | 16.8 |
| 0.8 | 6.24 | 6.51 | 4.98 | -0.16 | -0.44 | 0.71 | 0.00 | 0.00 | 0.00 | 0.00 | 0.00 | 0.00 | 2.430 | 0.000 | 0.00 | 17.2 |
| 0.9 | 6.77 | 6.92 | 5.22 | 0.18 | -0.70 | 0.59 | 0.00 | 0.00 | 0.00 | 0.00 | 0.00 | 0.00 | 2.511 | 0.000 | 0.00 | 18.3 |
| 1.0 | 3.68 | 5.48 | 3.92 | -2.01 | 1.16 | 1.93 | 3.50 | 1.80 | 1.74 | 2.36 | -2.18 | -1.42 | 2.157 | 0.545 | 5.52 | 22.5 |
| 1.1 | 5.80 | 7.25 | 4.81 | -0.55 | 0.17 | 1.47 | 0.00 | 0.00 | 0.00 | 0.00 | 0.00 | 0.00 | 2.439 | 0.000 | 0.00 | 17.1 |
| 1.2 | 5.75 | 5.52 | 4.71 | -0.53 | -0.15 | 0.50 | 1.49 | 5.76 | 0.83 | 1.18 | 0.25 | 1.87 | 2.376 | 0.567 | 6.90 | 20.0 |
| 1.3 | 5.40 | 4.38 | 4.64 | -1.15 | -0.24 | 0.28 | 0.91 | 0.94 | 0.23 | 0.64 | 0.03 | 0.32 | 2.198 | 0.158 | 2.08 | 14.5 |
| 1.4 | 5.37 | 5.13 | 4.65 | -1.05 | -0.01 | 0.84 | 0.58 | 0.67 | 0.28 | 0.34 | -0.19 | -0.12 | 2.250 | 0.113 | 1.61 | 14.8 |
| 1.5 | 5.39 | 5.38 | 4.67 | -1.08 | -0.09 | 0.82 | 0.90 | 0.97 | 0.57 | 0.20 | 0.16 | 0.39 | 2.276 | 0.178 | 2.71 | 15.2 |
| 1.6 | 6.01 | 6.09 | 4.89 | -0.68 | -0.13 | 1.03 | 0.16 | 0.28 | 0.08 | 0.10 | 0.03 | 0.13 | 2.381 | 0.036 | 0.58 | 16.4 |
| 1.7 | 6.04 | 5.74 | 4.96 | -0.87 | -0.14 | 0.85 | 0.41 | 0.67 | 0.15 | 0.23 | 0.04 | 0.18 | 2.363 | 0.086 | 1.48 | 16.3 |
| 1.8 | 6.29 | 6.22 | 5.09 | -0.78 | -0.22 | 0.97 | 0.68 | 0.34 | 0.36 | 0.09 | 0.17 | 0.16 | 2.424 | 0.095 | 1.73 | 17.1 |
| 1.9 | 6.99 | 6.83 | 5.39 | -0.46 | -0.03 | 1.36 | 0.54 | 0.37 | 0.18 | 0.34 | 0.16 | 0.18 | 2.531 | 0.071 | 1.37 | 18.6 |
| 2.0 | 6.67 | 6.04 | 4.98 | -1.44 | -0.61 | 0.79 | 1.32 | 0.90 | 0.53 | 0.48 | 0.15 | 0.52 | 2.436 | 0.188 | 3.82 | 17.6 |
| 2.1 | 5.95 | 6.35 | 5.19 | -1.17 | -0.36 | 0.93 | 1.56 | 0.42 | 0.40 | 0.16 | -0.03 | 0.23 | 2.420 | 0.164 | 3.48 | 17.3 |
| 2.2 | 6.17 | 6.85 | 5.35 | -1.17 | -0.35 | 1.13 | 2.68 | 0.71 | 0.56 | -0.11 | 0.18 | 0.38 | 2.489 | 0.264 | 5.90 | 18.6 |
| 2.3 | 6.00 | 7.12 | 5.53 | -1.06 | -0.52 | 1.19 | 0.69 | 0.93 | 0.37 | 0.19 | 0.05 | 0.38 | 2.497 | 0.132 | 3.08 | 18.1 |
| 2.4 | 5.86 | 7.01 | 5.59 | -1.25 | -0.40 | 1.21 | 0.92 | 1.10 | 0.61 | 0.09 | 0.07 | 0.69 | 2.487 | 0.176 | 4.29 | 18.1 |
| 2.5 | 5.73 | 7.37 | 5.73 | -1.83 | -0.78 | 1.20 | 1.40 | 1.48 | 0.63 | -0.05 | -0.18 | 0.77 | 2.516 | 0.233 | 5.90 | 18.5 |
| 2.6 | 5.89 | 7.00 | 5.62 | -1.36 | -0.46 | 0.90 | 0.90 | 0.76 | 0.45 | -0.20 | -0.02 | 0.22 | 2.488 | 0.141 | 3.73 | 18.0 |
| 2.7 | 6.77 | 7.90 | 6.15 | -1.47 | -0.64 | 1.48 | 1.00 | 1.24 | 0.81 | -0.39 | -0.24 | 0.37 | 2.642 | 0.192 | 5.27 | 20.0 |
| 2.8 | 5.90 | 7.61 | 6.24 | -1.60 | -0.58 | 1.47 | 0.95 | 1.72 | 0.98 | -0.39 | -0.15 | 0.91 | 2.577 | 0.236 | 6.71 | 19.2 |
| 2.9 | 6.68 | 7.88 | 6.05 | -1.37 | -0.50 | 1.27 | 0.84 | 1.92 | 1.29 | -0.40 | -0.07 | 1.01 | 2.633 | 0.256 | 7.53 | 20.2 |
| 3.0 | 6.59 | 7.33 | 6.14 | -1.35 | -0.55 | 0.94 | 1.25 | 2.31 | 1.35 | -0.88 | -0.42 | 1.10 | 2.605 | 0.314 | 9.54 | 20.1 |
| 3.1 | 6.62 | 7.37 | 5.77 | -1.25 | -0.46 | 0.78 | 1.19 | 3.07 | 1.61 | -0.84 | -0.28 | 1.26 | 2.594 | 0.377 | 11.86 | 20.3 |
| 3.2 | 6.86 | 7.37 | 5.95 | -1.04 | -0.44 | 0.82 | 0.99 | 2.03 | 1.49 | -0.66 | -0.35 | 0.79 | 2.609 | 0.288 | 9.34 | 20.2 |
| 3.3 | 7.24 | 5.19 | 4.78 | -0.24 | 0.12 | -0.66 | 1.31 | 2.20 | 1.93 | -0.38 | -0.28 | 0.86 | 2.424 | 0.374 | 12.51 | 18.7 |
| 3.4 | 7.54 | 7.43 | 5.10 | -1.09 | -0.15 | 0.42 | 1.98 | 1.87 | 1.60 | -0.16 | -0.27 | 0.36 | 2.610 | 0.348 | 11.99 | 20.3 |
| 3.5 | 6.95 | 5.99 | 5.25 | -0.61 | 0.02 | 0.25 | 2.11 | 2.40 | 1.83 | -0.20 | -0.17 | 0.69 | 2.498 | 0.423 | 15.01 | 19.4 |
| 3.6 | 7.21 | 6.56 | 5.06 | -1.15 | -0.20 | 0.35 | 1.83 | 2.46 | 2.02 | -0.16 | -0.12 | 0.66 | 2.539 | 0.414 | 15.12 | 19.8 |
| 3.7 | 7.68 | 7.29 | 5.36 | -1.38 | -0.26 | 0.72 | 2.41 | 3.39 | 2.33 | -0.60 | 0.08 | 0.96 | 2.653 | 0.511 | 19.15 | 21.6 |
| 3.8 | 7.73 | 6.84 | 5.05 | -1.26 | -0.50 | 0.55 | 2.65 | 3.53 | 1.89 | -0.53 | -0.02 | 0.86 | 2.609 | 0.516 | 19.88 | 21.1 |
| 3.9 | 7.72 | 7.03 | 5.17 | -1.52 | -0.61 | 0.65 | 3.26 | 3.85 | 2.19 | -0.65 | -0.02 | 0.92 | 2.643 | 0.586 | 23.18 | 21.9 |
| 4.0 | 7.69 | 6.63 | 4.85 | -1.42 | -0.53 | 0.49 | 3.65 | 3.99 | 2.20 | -1.09 | -0.40 | 1.10 | 2.605 | 0.629 | 25.51 | 21.6 |
| 4.1 | 8.89 | 6.85 | 4.99 | -1.58 | -0.71 | 0.69 | 4.80 | 3.70 | 1.87 | -0.71 | -0.39 | 0.79 | 2.705 | 0.638 | 26.53 | 22.6 |
| 4.2 | 6.96 | 6.21 | 4.85 | -1.79 | -0.66 | 0.56 | 6.05 | 3.64 | 1.76 | -1.12 | -0.51 | 1.01 | 2.562 | 0.745 | 31.72 | 21.9 |
| 4.3 | 5.99 | 6.95 | 5.16 | -1.52 | -0.70 | 0.77 | 5.50 | 3.93 | 1.85 | -1.53 | -0.56 | 0.99 | 2.564 | 0.733 | 31.97 | 21.9 |
| 4.4 | 5.13 | 7.15 | 5.26 | -1.95 | -0.70 | 0.95 | 4.62 | 3.98 | 1.73 | -1.45 | -0.74 | 1.18 | 2.513 | 0.685 | 30.55 | 20.9 |
| 4.5 | 5.97 | 7.79 | 5.62 | -1.90 | -0.74 | 1.40 | 4.29 | 5.21 | 2.18 | -2.11 | -0.93 | 1.62 | 2.646 | 0.735 | 33.54 | 22.3 |
| 4.6 | 5.67 | 6.69 | 5.56 | -1.41 | -0.70 | 0.48 | 4.54 | 4.91 | 2.16 | -1.77 | -0.80 | 1.60 | 2.558 | 0.756 | 35.26 | 22.2 |
| 4.7 | 6.13 | 6.95 | 5.83 | -1.44 | -0.36 | 0.74 | 4.46 | 6.23 | 2.22 | -2.78 | -1.25 | 2.02 | 2.640 | 0.815 | 38.83 | 23.3 |
| 4.8 | 6.43 | 6.43 | 5.85 | -1.18 | -0.30 | 0.50 | 5.14 | 6.28 | 2.60 | -3.13 | -1.62 | 2.12 | 2.649 | 0.883 | 42.94 | 24.1 |
| 4.9 | 6.26 | 6.85 | 6.23 | -1.11 | -0.18 | 0.45 | 5.13 | 6.07 | 2.72 | -2.66 | -1.24 | 2.25 | 2.683 | 0.865 | 42.94 | 24.6 |
| 5.0 | 5.35 | 5.66 | 5.66 | -0.64 | 0.30 | -0.58 | 4.68 | 6.12 | 3.07 | -2.47 | -1.07 | 2.34 | 2.529 | 0.914 | 46.34 | 24.1 |
| 5.1 | 6.24 | 5.86 | 5.59 | -0.79 | 0.09 | -0.42 | 4.97 | 6.87 | 3.21 | -2.77 | -0.92 | 1.93 | 2.612 | 0.960 | 49.64 | 25.0 |
| 5.2 | 6.75 | 5.94 | 5.94 | -1.11 | 0.14 | -0.16 | 5.66 | 6.72 | 2.72 | -3.10 | -0.83 | 2.05 | 2.665 | 0.944 | 49.77 | 25.2 |
| 5.3 | 4.84 | 4.59 | 5.58 | 0.52 | 0.50 | -1.12 | 6.89 | 7.65 | 3.59 | -3.99 | -1.13 | 2.14 | 2.534 | 1.192 | 64.02 | 27.4 |
| 5.4 | 5.36 | 5.04 | 6.22 | 0.54 | 0.33 | -0.85 | 6.72 | 8.36 | 4.15 | -4.14 | -1.20 | 1.92 | 2.647 | 1.211 | 66.28 | 28.4 |
| 5.5 | 4.74 | 2.75 | 5.42 | 1.99 | 0.97 | -1.82 | 6.44 | 8.20 | 4.22 | -3.73 | -1.22 | 1.99 | 2.441 | 1.288 | 71.79 | 29.4 |
| 5.6 | 4.80 | 2.09 | 4.83 | 2.14 | 1.22 | -2.22 | 6.32 | 6.70 | 4.31 | -2.67 | -0.67 | 1.30 | 2.332 | 1.238 | 70.29 | 29.0 |
| 5.7 | 4.36 | 2.12 | 5.09 | 2.74 | 1.04 | -2.09 | 7.20 | 6.74 | 4.28 | -2.82 | -0.70 | 0.77 | 2.350 | 1.291 | 74.61 | 29.9 |
| 5.8 | 4.08 | 2.77 | 5.19 | 2.48 | 1.32 | -1.83 | 7.48 | 6.48 | 4.82 | -2.41 | -0.53 | 0.62 | 2.393 | 1.308 | 76.92 | 30.0 |
| 5.9 | 3.00 | 2.00 | 4.64 | 3.13 | 1.20 | -2.10 | 7.61 | 6.63 | 4.83 | -1.92 | -0.03 | -0.02 | 2.273 | 1.398 | 83.58 | 31.3 |
| 6.0 | 2.85 | 1.64 | 4.65 | 3.02 | 1.27 | -1.68 | 7.20 | 6.69 | 5.01 | -1.25 | -0.03 | -0.24 | 2.241 | 1.406 | 85.51 | 31.4 |
| 6.1 | 2.00 | 0.51 | 4.29 | 3.54 | 1.07 | -1.58 | 7.34 | 6.24 | 5.41 | -1.03 | 0.53 | -0.56 | 2.120 | 1.493 | 92.30 | 33.2 |
| 6.2 | 1.92 | 1.35 | 4.34 | 2.89 | 0.72 | -1.16 | 6.71 | 5.62 | 4.90 | -0.92 | 0.21 | -0.51 | 2.100 | 1.367 | 85.93 | 30.0 |
| 6.3 | 1.86 | 1.69 | 4.03 | 3.12 | 0.67 | -0.88 | 6.27 | 5.13 | 5.12 | -0.03 | 0.15 | -0.55 | 2.072 | 1.329 | 84.87 | 30.1 |
| 6.4 | 1.57 | 1.53 | 3.65 | 2.66 | 0.61 | -0.59 | 6.19 | 5.04 | 5.56 | 0.47 | 0.23 | -0.36 | 2.035 | 1.375 | 89.21 | 30.1 |
| 6.5 | 1.66 | 1.83 | 3.64 | 2.38 | 0.80 | -0.50 | 6.20 | 5.26 | 5.21 | 0.83 | 0.20 | -0.31 | 2.052 | 1.354 | 89.19 | 29.2 |
| 6.6 | 1.43 | 1.75 | 3.28 | 2.01 | 0.50 | -0.30 | 6.35 | 5.40 | 5.67 | 1.06 | 0.33 | -0.22 | 2.043 | 1.421 | 95.07 | 29.5 |
| 6.7 | 1.18 | 1.88 | 3.37 | 1.52 | 0.63 | 0.06 | 6.15 | 5.63 | 6.24 | 1.06 | 0.34 | -0.09 | 2.064 | 1.455 | 98.84 | 29.5 |
| 6.8 | 0.93 | 1.18 | 2.63 | 1.02 | 0.31 | -0.12 | 6.23 | 5.95 | 6.04 | 1.18 | 0.93 | 0.34 | 1.981 | 1.532 | 105.59 | 30.1 |
| 6.9 | 0.92 | 1.47 | 2.36 | 1.10 | 0.07 | -0.03 | 5.99 | 5.79 | 5.78 | 0.95 | 0.45 | 0.42 | 1.955 | 1.496 | 104.66 | 29.3 |
| 7.0 | 0.61 | 0.89 | 2.06 | 0.71 | -0.02 | -0.43 | 5.73 | 6.30 | 5.85 | 0.73 | 0.33 | 0.76 | 1.906 | 1.563 | 110.92 | 30.3 |
| 7.1 | 1.17 | 0.73 | 1.94 | 0.85 | 0.16 | -0.62 | 5.99 | 6.00 | 5.90 | 1.05 | 0.30 | 0.55 | 1.921 | 1.552 | 111.65 | 30.2 |
| 7.2 | -0.34 | -0.20 | 0.82 | 0.02 | -0.04 | -0.98 | 6.12 | 5.67 | 5.57 | 0.80 | 0.49 | 0.60 | 1.715 | 1.687 | 123.11 | 32.9 |
| 7.3 | -0.13 | -0.42 | 0.79 | 0.11 | -0.43 | -0.92 | 5.52 | 5.51 | 5.34 | 0.38 | 0.39 | 0.06 | 1.664 | 1.640 | 121.34 | 32.4 |
| 7.4 | -0.24 | -0.68 | 0.95 | 0.37 | -0.04 | -0.64 | 5.32 | 5.16 | 4.71 | 0.15 | -0.21 | 0.06 | 1.593 | 1.589 | 119.21 | 31.5 |
| 7.5 | -1.24 | -0.38 | 0.81 | 0.41 | -0.01 | -0.64 | 4.35 | 4.12 | 4.61 | 0.21 | 0.02 | 0.18 | 1.432 | 1.523 | 115.76 | 31.4 |
| 7.6 | -0.40 | -0.15 | 0.89 | 0.44 | -0.12 | -0.78 | 4.04 | 4.08 | 4.28 | 0.20 | 0.12 | 0.08 | 1.457 | 1.418 | 109.23 | 28.5 |
| 7.7 | -0.37 | -0.54 | 0.47 | 0.20 | -0.09 | -0.67 | 3.67 | 3.81 | 4.15 | 0.23 | -0.03 | 0.03 | 1.366 | 1.418 | 110.70 | 28.9 |
| 7.8 | 0.07 | -0.10 | 0.84 | 0.26 | -0.14 | -0.73 | 3.75 | 3.48 | 3.99 | 0.07 | -0.18 | 0.10 | 1.418 | 1.319 | 104.27 | 25.9 |
| 7.9 | -0.11 | 0.27 | 0.70 | 0.47 | -0.04 | -0.74 | 3.65 | 3.49 | 3.79 | 0.13 | -0.03 | -0.17 | 1.404 | 1.298 | 103.92 | 25.8 |
| 8.0 | 0.08 | 0.26 | 0.80 | 0.53 | -0.12 | -0.66 | 3.46 | 3.63 | 3.44 | 0.32 | -0.04 | -0.23 | 1.397 | 1.255 | 101.76 | 24.7 |
| 8.1 | 0.25 | 0.10 | 1.11 | 0.18 | -0.04 | -0.73 | 3.47 | 3.48 | 3.54 | 0.19 | -0.32 | -0.12 | 1.416 | 1.233 | 101.24 | 23.8 |
| 8.2 | 0.60 | 0.39 | 1.08 | 0.25 | 0.18 | -0.60 | 3.42 | 3.35 | 3.67 | 0.15 | -0.19 | -0.22 | 1.456 | 1.195 | 99.36 | 22.6 |
| 8.3 | 0.41 | 0.31 | 0.99 | 0.20 | 0.13 | -0.68 | 3.59 | 3.43 | 3.45 | 0.15 | -0.21 | -0.22 | 1.433 | 1.218 | 102.44 | 23.2 |
| 8.4 | 0.57 | 0.26 | 1.41 | 0.13 | -0.05 | -0.45 | 3.27 | 3.25 | 3.33 | 0.08 | -0.19 | -0.35 | 1.435 | 1.145 | 97.45 | 21.3 |
| 8.5 | 0.57 | 0.43 | 1.19 | 0.23 | 0.22 | -0.51 | 3.63 | 3.25 | 3.62 | -0.23 | -0.29 | -0.24 | 1.467 | 1.193 | 102.74 | 22.2 |
| 8.6 | 0.75 | 0.81 | 1.15 | 0.32 | 0.13 | -0.27 | 3.76 | 3.32 | 3.41 | -0.18 | -0.07 | -0.25 | 1.502 | 1.164 | 101.46 | 21.2 |
| 8.7 | 0.36 | 0.53 | 1.32 | 0.46 | 0.23 | -0.41 | 3.75 | 3.45 | 3.19 | -0.04 | -0.15 | -0.03 | 1.462 | 1.184 | 104.44 | 22.2 |
| 8.8 | 0.09 | 0.41 | 1.31 | 0.22 | 0.40 | -0.42 | 3.61 | 3.33 | 3.70 | 0.06 | -0.25 | -0.17 | 1.450 | 1.224 | 109.14 | 23.3 |
| 8.9 | 0.35 | 0.45 | 1.54 | 0.22 | 0.10 | -0.54 | 3.83 | 3.69 | 3.60 | -0.26 | -0.09 | -0.16 | 1.512 | 1.226 | 110.59 | 23.2 |
| 9.0 | 0.19 | 0.36 | 1.15 | 0.38 | 0.24 | -0.41 | 3.60 | 3.53 | 3.96 | 0.04 | -0.18 | -0.37 | 1.467 | 1.259 | 114.82 | 24.1 |
| 9.1 | 0.12 | 0.39 | 1.39 | 0.27 | 0.43 | -0.42 | 3.50 | 3.56 | 3.79 | -0.19 | -0.04 | -0.29 | 1.467 | 1.233 | 113.73 | 23.6 |
| 9.2 | 0.15 | 0.23 | 1.19 | 0.44 | 0.26 | -0.30 | 3.58 | 3.28 | 4.02 | -0.13 | -0.03 | -0.39 | 1.447 | 1.252 | 116.79 | 24.0 |
| 9.3 | 0.11 | 0.23 | 0.65 | 0.58 | 0.41 | -0.18 | 3.61 | 3.68 | 4.05 | -0.15 | -0.07 | -0.35 | 1.435 | 1.316 | 124.03 | 25.5 |
| 9.4 | 0.17 | 0.33 | 0.88 | 0.54 | 0.13 | -0.21 | 3.47 | 3.44 | 3.74 | 0.19 | 0.06 | -0.28 | 1.421 | 1.249 | 119.01 | 24.1 |
| 9.5 | 0.15 | 0.16 | 0.71 | 0.45 | 0.24 | -0.24 | 3.33 | 3.46 | 4.02 | 0.06 | 0.01 | -0.01 | 1.407 | 1.281 | 123.32 | 24.8 |
| 9.6 | -0.37 | -0.10 | 0.20 | 0.56 | 0.26 | -0.27 | 3.57 | 3.56 | 3.81 | 0.10 | 0.03 | -0.11 | 1.334 | 1.367 | 132.97 | 27.6 |
| 9.7 | -0.18 | -0.23 | 0.50 | 0.64 | 0.33 | -0.42 | 3.41 | 3.31 | 3.75 | 0.01 | -0.05 | -0.19 | 1.327 | 1.316 | 129.37 | 26.6 |
| 9.8 | -0.30 | -0.46 | 0.38 | 0.62 | 0.26 | -0.09 | 3.14 | 3.25 | 3.94 | 0.11 | 0.13 | -0.32 | 1.288 | 1.336 | 132.75 | 27.6 |
| 9.9 | -0.22 | -0.05 | 0.39 | 0.61 | 0.25 | -0.22 | 2.98 | 3.31 | 3.50 | 0.33 | 0.04 | -0.19 | 1.286 | 1.269 | 127.35 | 25.9 |
| 10.0 | -0.39 | -0.37 | 0.31 | 0.43 | 0.41 | -0.29 | 3.29 | 3.15 | 3.66 | 0.21 | 0.08 | -0.01 | 1.270 | 1.327 | 134.46 | 27.4 |
| 10.1 | -0.40 | -0.07 | 0.15 | 0.63 | 0.34 | -0.33 | 3.03 | 3.19 | 3.52 | 0.29 | 0.11 | -0.36 | 1.253 | 1.294 | 132.49 | 27.2 |
| 10.2 | -0.32 | -0.35 | 0.17 | 0.38 | 0.27 | -0.30 | 2.82 | 2.97 | 3.59 | 0.43 | 0.19 | -0.44 | 1.218 | 1.284 | 132.72 | 27.3 |
| 10.3 | -0.24 | -0.51 | -0.12 | 0.40 | 0.18 | -0.07 | 2.98 | 3.08 | 3.36 | 0.43 | 0.12 | -0.20 | 1.197 | 1.312 | 136.98 | 27.7 |
| 10.4 | -0.41 | -0.52 | -0.34 | 0.35 | 0.04 | -0.27 | 2.94 | 3.02 | 3.42 | 0.57 | 0.23 | -0.31 | 1.168 | 1.337 | 140.97 | 29.1 |
| 10.5 | -0.52 | -0.65 | -0.02 | 0.20 | 0.16 | -0.07 | 2.72 | 2.95 | 3.25 | 0.43 | 0.15 | -0.19 | 1.141 | 1.303 | 138.62 | 28.1 |
| 10.6 | -0.58 | -0.55 | -0.36 | 0.13 | 0.02 | -0.09 | 2.58 | 2.51 | 3.26 | 0.38 | 0.14 | -0.33 | 1.080 | 1.290 | 138.60 | 28.5 |
| 10.7 | -0.27 | -0.61 | -0.31 | 0.23 | 0.28 | -0.27 | 2.65 | 2.51 | 3.22 | 0.46 | 0.11 | -0.21 | 1.101 | 1.268 | 137.56 | 27.9 |
| 10.8 | -0.62 | -0.50 | -0.46 | 0.06 | 0.10 | -0.07 | 2.82 | 2.72 | 2.99 | 0.38 | 0.21 | -0.34 | 1.087 | 1.307 | 143.11 | 28.7 |
| 10.9 | -0.58 | -0.61 | -0.43 | 0.07 | 0.13 | -0.11 | 2.66 | 2.55 | 2.88 | 0.19 | 0.26 | -0.31 | 1.051 | 1.283 | 141.72 | 28.6 |
| 11.0 | -0.66 | -0.62 | -0.54 | 0.14 | 0.00 | -0.11 | 2.52 | 2.58 | 2.93 | 0.31 | 0.24 | -0.26 | 1.033 | 1.295 | 144.32 | 29.4 |
| 11.5 | -0.68 | -0.60 | -0.46 | 0.02 | -0.03 | 0.00 | 2.08 | 2.05 | 2.49 | 0.29 | 0.13 | -0.21 | 0.922 | 1.196 | 139.37 | 28.4 |
| 12.0 | -0.54 | -0.43 | -0.45 | 0.00 | -0.03 | -0.06 | 1.92 | 1.83 | 2.19 | 0.15 | 0.14 | -0.17 | 0.884 | 1.121 | 136.33 | 26.6 |
| 12.5 | -0.61 | -0.62 | -0.63 | -0.05 | -0.09 | 0.02 | 1.73 | 1.71 | 1.88 | 0.12 | -0.03 | -0.01 | 0.794 | 1.119 | 141.73 | 29.0 |
| 13.0 | -0.57 | -0.52 | -0.51 | 0.01 | -0.09 | 0.05 | 1.43 | 1.37 | 1.48 | 0.12 | 0.01 | -0.09 | 0.703 | 1.015 | 133.75 | 28.5 |
| 13.5 | -0.44 | -0.35 | -0.32 | 0.02 | -0.04 | 0.03 | 1.27 | 1.18 | 1.30 | 0.12 | 0.01 | -0.06 | 0.683 | 0.915 | 125.20 | 25.6 |
| 14.0 | -0.37 | -0.33 | -0.26 | -0.04 | 0.00 | -0.05 | 1.03 | 1.07 | 1.21 | 0.08 | 0.02 | -0.01 | 0.642 | 0.857 | 121.60 | 25.3 |
| 14.5 | -0.20 | -0.18 | -0.21 | -0.01 | -0.01 | -0.01 | 0.96 | 1.05 | 1.07 | 0.05 | -0.01 | -0.02 | 0.651 | 0.787 | 115.69 | 22.2 |
| 15.0 | -0.12 | -0.11 | -0.15 | -0.04 | -0.02 | 0.03 | 0.92 | 0.97 | 0.97 | 0.02 | -0.01 | -0.03 | 0.648 | 0.737 | 112.00 | 20.5 |
| 15.5 | -0.14 | -0.19 | -0.08 | 0.04 | 0.02 | -0.01 | 0.88 | 0.88 | 0.96 | -0.01 | 0.03 | -0.01 | 0.624 | 0.726 | 114.11 | 21.2 |
| 16.0 | -0.13 | -0.06 | -0.06 | 0.05 | 0.00 | -0.02 | 0.75 | 0.76 | 0.84 | 0.02 | 0.00 | -0.04 | 0.593 | 0.660 | 107.05 | 20.4 |
| 16.5 | -0.05 | -0.05 | 0.00 | 0.04 | -0.02 | -0.02 | 0.65 | 0.73 | 0.80 | 0.04 | 0.01 | -0.01 | 0.589 | 0.617 | 103.19 | 19.1 |
| 17.0 | 0.03 | -0.01 | 0.04 | 0.03 | 0.01 | -0.03 | 0.61 | 0.63 | 0.69 | 0.03 | 0.02 | -0.03 | 0.576 | 0.558 | 96.22 | 17.8 |
| 17.5 | 0.10 | 0.06 | 0.09 | 0.02 | 0.01 | -0.02 | 0.56 | 0.57 | 0.65 | 0.03 | 0.03 | -0.04 | 0.583 | 0.508 | 90.17 | 15.8 |
| 18.0 | 0.15 | 0.11 | 0.14 | 0.02 | 0.02 | -0.01 | 0.53 | 0.51 | 0.57 | 0.05 | 0.00 | -0.05 | 0.587 | 0.458 | 83.57 | 14.1 |
| 18.5 | 0.18 | 0.18 | 0.19 | 0.01 | 0.00 | -0.02 | 0.50 | 0.45 | 0.54 | 0.03 | 0.02 | -0.03 | 0.598 | 0.417 | 78.28 | 12.4 |
| 19.0 | 0.23 | 0.22 | 0.25 | 0.01 | 0.00 | -0.01 | 0.46 | 0.44 | 0.50 | 0.05 | 0.01 | -0.04 | 0.615 | 0.381 | 73.29 | 10.7 |
| 19.5 | 0.26 | 0.27 | 0.27 | 0.00 | 0.01 | 0.00 | 0.41 | 0.41 | 0.47 | 0.04 | 0.02 | -0.04 | 0.624 | 0.347 | 68.49 | 9.5 |
| 20.0 | 0.30 | 0.32 | 0.32 | 0.00 | 0.00 | 0.01 | 0.39 | 0.40 | 0.46 | 0.03 | 0.00 | -0.03 | 0.648 | 0.322 | 65.21 | 8.1 |
| 20.5 | 0.35 | 0.33 | 0.34 | 0.00 | -0.01 | 0.01 | 0.36 | 0.37 | 0.44 | 0.04 | 0.01 | -0.03 | 0.655 | 0.297 | 61.78 | 7.3 |
| 21.0 | 0.40 | 0.41 | 0.41 | 0.01 | 0.00 | 0.01 | 0.35 | 0.35 | 0.39 | 0.03 | 0.01 | -0.02 | 0.691 | 0.264 | 56.26 | 5.6 |
| 21.5 | 0.42 | 0.46 | 0.46 | -0.01 | 0.00 | 0.01 | 0.35 | 0.34 | 0.39 | 0.03 | 0.01 | -0.01 | 0.715 | 0.253 | 55.11 | 4.8 |
| 22.0 | 0.52 | 0.53 | 0.55 | -0.01 | -0.02 | 0.00 | 0.31 | 0.32 | 0.34 | 0.02 | 0.01 | -0.01 | 0.760 | 0.212 | 47.37 | 3.3 |
| 22.5 | 0.54 | 0.63 | 0.56 | 0.00 | -0.04 | 0.02 | 0.40 | 0.45 | 0.48 | 0.02 | 0.01 | -0.02 | 0.807 | 0.274 | 62.48 | 3.4 |
| 23.0 | 0.46 | 0.44 | 0.44 | -0.02 | 0.01 | 0.02 | 0.42 | 0.48 | 0.55 | 0.03 | 0.01 | 0.02 | 0.743 | 0.326 | 76.00 | 5.5 |
| 23.5 | 0.56 | 0.43 | 0.40 | -0.05 | -0.02 | -0.03 | 0.40 | 0.45 | 0.45 | 0.00 | 0.00 | 0.03 | 0.739 | 0.293 | 69.81 | 5.1 |
| 24.0 | 0.47 | 0.46 | 0.53 | -0.02 | 0.10 | -0.01 | 0.57 | 0.48 | 0.48 | -0.04 | 0.09 | -0.03 | 0.773 | 0.331 | 80.56 | 5.1 |
| 24.5 | 0.31 | 0.34 | 0.33 | 0.01 | -0.01 | 0.01 | 0.48 | 0.38 | 0.45 | 0.04 | 0.01 | -0.03 | 0.661 | 0.331 | 82.28 | 7.8 |
| 25.0 | 0.36 | 0.37 | 0.35 | -0.01 | 0.01 | 0.01 | 0.28 | 0.29 | 0.32 | 0.01 | 0.01 | -0.01 | 0.641 | 0.229 | 57.91 | 6.6 |

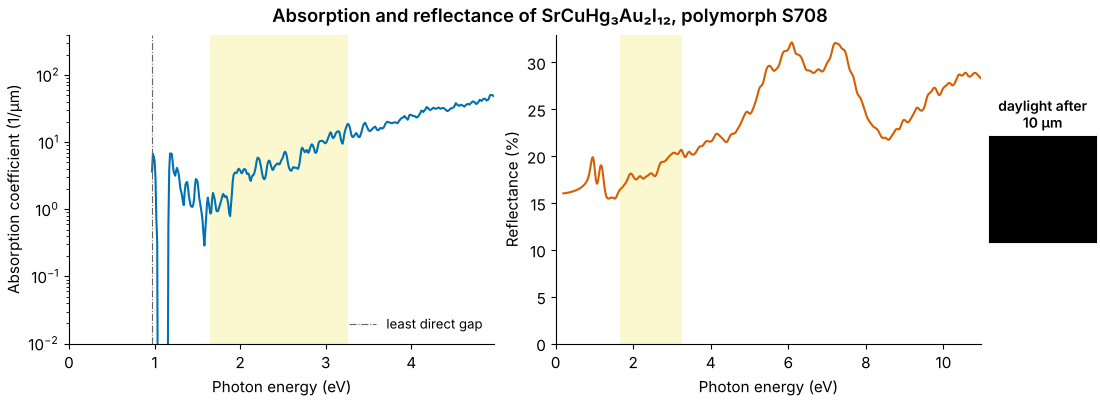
The absorption coefficient of the mean permittivity (left), and the reflectance face on as a mean over polarisations, smoothed by 0.05 eV (middle), moved up by 0.63 eV to HSE06's gap. Yellow marks the visible range. The square is the colour of daylight after 10 µm of the crystal, with no loss to reflection.

Daylight that has passed 10 µm of the crystal has the CIELAB coordinates L* 0, a* 0, b* 0, which is black. With no shift it has L* 0, a* 0, b* 0, which is black. Daylight and the eye are the CIE's standards, D65 and the observer of 1931.

These are the most prominent peaks of the mean ε₂ between bands below 11 eV, after smoothing by 0.1 eV. The shares are those of the transitions within 0.25 eV of each, by the shells on which they start and end.

| Energy (eV) | ε₂ | Largest shares |
| --- | --- | --- |
| 1.24 | 1.02 | Cu d → I p 30%, I p → I p 21% and Cu d → Au d 16% |
| 5.94 | 6.40 | I p → I p 14%, I p → Hg p 11% and I p → Sr d 10% |

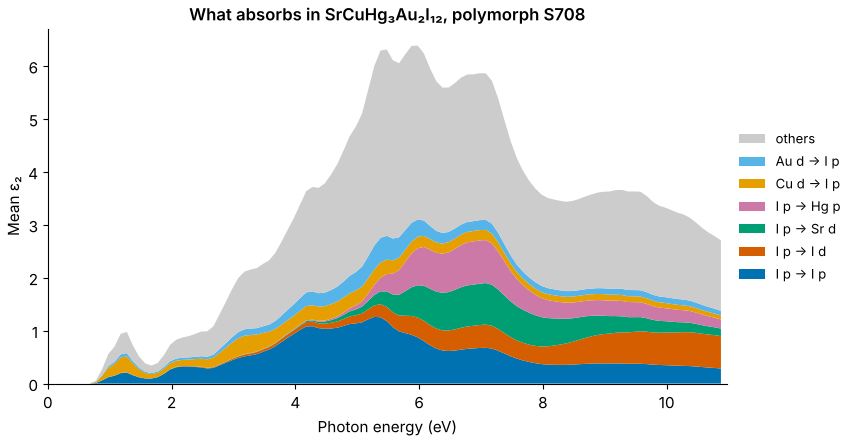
The mean ε₂, moved up by 0.63 eV to HSE06's gap, smoothed by 0.1 eV and split by the shells on which its transitions start and end. The shares are those at the coarser mesh's points, by the states' weights in the atoms' spheres.

#### Energy loss and films

A fast electron loses energy in proportion to −Im(1/ε), which peaks at a plasmon, where ε₁ passes through zero. A peak at which ε₁ stays far from zero comes from transitions between bands, and the main plasmon can lie above the range shown. Local fields, which are left out, move such peaks, and transitions above 30 eV count here only by their static part.

A free-standing film of thickness d passes the share |(1 − r²) e^(iδ) / (1 − r² e^(2iδ))|² of the light, with r = (√ε − 1)/(√ε + 1) and δ = 2π √ε d/λ. The table gives it in %, for the mean permittivity.

| Wavelength (nm) | 50 nm | 200 nm | 1000 nm |
| --- | --- | --- | --- |
| 193 | 1.0 | 0.0 | 0.0 |
| 248 | 6.7 | 0.0 | 0.0 |
| 355 | 30.2 | 2.9 | 0.0 |
| 405 | 29.3 | 3.8 | 0.0 |
| 486 | 40.6 | 25.2 | 0.3 |
| 589 | 45.0 | 32.5 | 2.7 |
| 656 | 48.8 | 41.2 | 21.8 |
| 1064 | 50.6 | 58.7 | 10.7 |
| 1550 | 81.4 | 53.6 | 85.1 |
| 2500 | 92.5 | 55.2 | 90.6 |

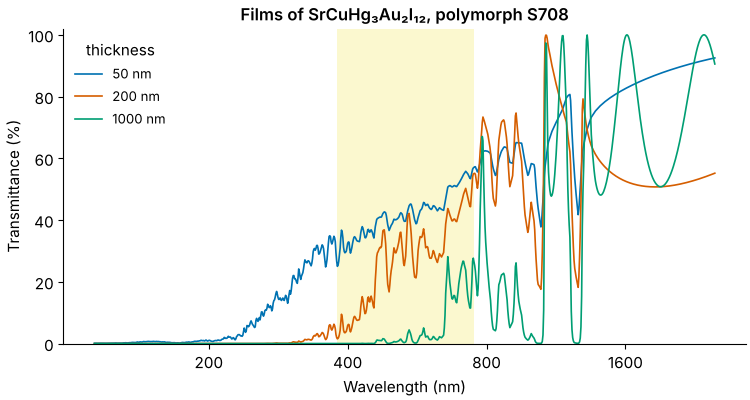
The transmittance of free-standing films of fine grains, with their interference fringes, moved up by 0.63 eV to HSE06's gap. Yellow marks the visible range.

#### Refractive index

Under the gap the principal indices are the roots of the tensor's eigenvalues, and the birefringence is the greatest less the least. The lattice's part, which lowers the index in the infrared, is left out.

| Wavelength (nm) | Least | Middle | Greatest | Mean | Birefringence |
| --- | --- | --- | --- | --- | --- |
| 1550 | 2.149 | 2.483 | 2.633 | 2.422 | 0.484 |
| 2500 | 2.111 | 2.374 | 2.586 | 2.357 | 0.475 |
| 5000 | 2.100 | 2.347 | 2.570 | 2.339 | 0.470 |

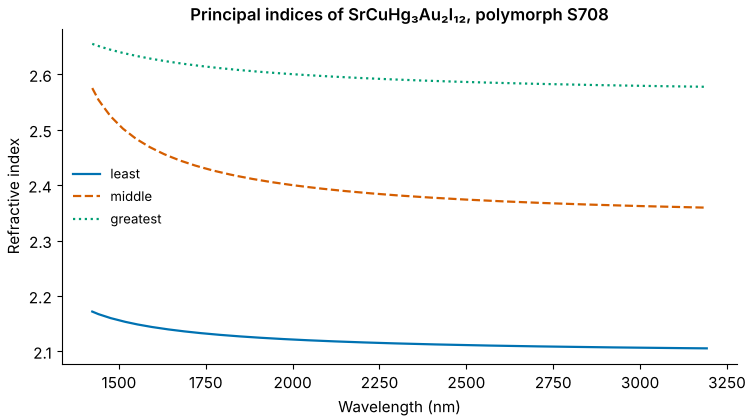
The three principal refractive indices where the crystal doesn't absorb by direct transitions, moved up by 0.63 eV to HSE06's gap. The lattice's part is left out.

Up to 0.73 eV the mean permittivity fits Sellmeier's form n² = 4.9137 + 0.5712 λ²/(λ² − 0.99640), with λ in µm, and misses by 5.4e-04 as a root mean square. From it come the group index, n − λ dn/dλ, and the dispersion of the group velocity, λ³/(2πc²) d²n/dλ². The lattice's part, which turns the dispersion negative in the infrared, is left out.

| Wavelength (nm) | Index | Group index | Dispersion (fs²/mm) |
| --- | --- | --- | --- |
| 2500 | 2.365 | 2.420 | 901 |

#### Excitons

The gap is indirect, so this is the exciton between the two band edges, and not the one that light makes directly. The band structure's run gave the edges' curvatures along x, y and z, as inverse masses in units of the free electron's: 0.903, 0.073, 0.031 for holes and 0.514, 0.199, 0.042 for electrons. Their means are 0.336 and 0.252, so the reduced mass is μ = 1/(0.336 + 0.252) = 1.703. With the electronic permittivity ε = 5.48, the hydrogen model binds an exciton by 13.606 eV × μ/ε² = 770 meV, at a radius of 0.529 Å × ε/μ = 1.7 Å. That radius is under 8 Å, the least at which the model is trusted here, so the number only says that the exciton is tightly bound.

#### As a solar absorber

A film of thickness d with a mirror behind it absorbs the share 1 − exp(−2αd) of each energy in the standard spectrum AM1.5G (ASTM G173, 1000 W/m²), which gives its short-circuit current J. Its dark current is taken as the emission of a perfect absorber with its gap of 0.8597 eV, without spin–orbit coupling, at 300 K: J₀ = 2πq (kT)³ (x² + 2x + 2) exp(−x)/(h³c²) = 1.16e-09 mA/cm², with q the electron's charge and x the gap over kT. So a weak edge lowers the current, and isn't allowed to raise the open-circuit voltage, V = kT ln(J/J₀ + 1)/q. The efficiency is the greatest power on the diode's curve, J × V × the fill factor, over the sunlight's. All the sunlight above the gap would give 52.2 mA/cm² and 27.6%, which is Shockley and Queisser's limit. Defects, reflection and transport are left out.

| Thickness (nm) | J (mA/cm²) | Share of the light above the gap (%) | V (V) | Fill factor | Efficiency (%) |
| --- | --- | --- | --- | --- | --- |
| 50 | 12.45 | 24 | 0.597 | 0.827 | 6.1 |
| 100 | 20.14 | 39 | 0.610 | 0.829 | 10.2 |
| 200 | 29.04 | 56 | 0.619 | 0.831 | 14.9 |
| 500 | 38.81 | 74 | 0.626 | 0.833 | 20.2 |
| 1000 | 43.02 | 82 | 0.629 | 0.833 | 22.5 |
| 2000 | 44.83 | 86 | 0.630 | 0.834 | 23.5 |
| 5000 | 45.44 | 87 | 0.631 | 0.834 | 23.9 |

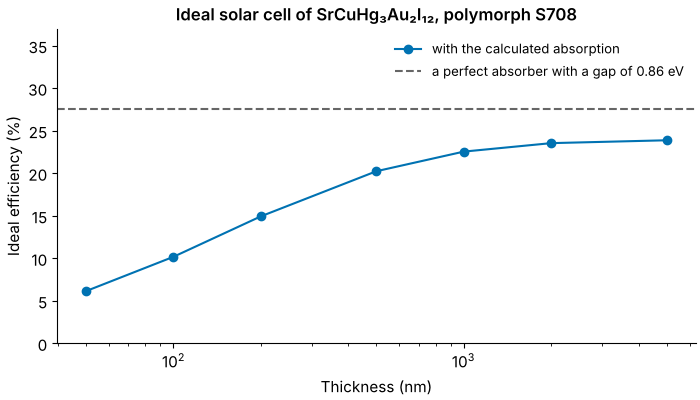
An ideal solar cell's efficiency against the film's thickness, with two passes of the light and a perfect absorber's dark current.

#### Error bars

Each value was found again from the coarser mesh's spectrum, and with the gap raised by its own error bar. Its error bar is the root of the sum of the two changes' squares. That covers the sampling of the Brillouin zone alone, and not along a₂ and a₃, where both meshes have the same count. The last column has each value with r²SCAN+rVV10's own gap, and so shows how much it hangs on the functional. Neither covers excitons, local fields or the lattice's motion.

|  | Finer mesh | Coarser mesh | Gap raised by its error bar | ± | With no shift |
| --- | --- | --- | --- | --- | --- |
| Mean electronic permittivity after the shift | 5.484 | 5.461 | 5.461 | 0.033 | 6.394 |
| Least principal permittivity | 4.398 | 4.394 | 4.384 | 0.015 | 4.924 |
| Greatest principal permittivity | 6.579 | 6.557 | 6.550 | 0.036 | 7.620 |
| Mean index at 1550 nm | 2.4219 | 2.4124 | 2.4097 | 0.0155 | – |
| Birefringence at 1550 nm without local fields | 0.4845 | 0.4823 | 0.4827 | 0.0028 | – |
| Energy at which absorption first reaches 1 per µm (eV) | 0.971 | 0.971 | 0.994 | 0.023 | 0.346 |
| Absorption 0.5 eV above the least direct gap (1/µm) | 2.11 | 1.79 | 2.13 | 0.32 | 0.99 |
| Absorption 1 eV above the least direct gap (1/µm) | 3.78 | 3.76 | 3.82 | 0.04 | 2.41 |
| Ideal solar efficiency of a 500 nm film (%) | 20.24 | 20.13 | 20.53 | 0.31 | – |
| Ideal solar efficiency of a 2 µm film (%) | 23.54 | 24.02 | 23.82 | 0.56 | – |
| Solar limit of a perfect absorber with the same gap (%) | 27.58 | 27.58 | 28.60 | 1.02 | – |
| Reflectance at 589 nm (%) | 17.28 | 17.53 | 17.19 | 0.27 | 20.21 |

The error bar of HSE06's gaps is the 0.0229 eV between its two meshes, and covers the mesh alone.

#### Limits

The least gap is 0.11 eV under the least direct one, and absorption between the two, which needs a phonon, is left out.

The shift rests on HSE06. Another hybrid can give another gap, which the error bars don't cover.

The exciton's radius is too small for the hydrogen model, so its binding is only a rough size.

Local fields differ between the axes, so they can change the birefringence by far more than its error bar here. A self-consistent response to a field includes them, and this spectrum doesn't.

The search for the band edges left out the ground state's mesh and the spectrum's coarser one. With them r²SCAN+rVV10's gap is 0.20 eV, not 0.23 (13% narrower). HSE06's points include those edges, so its gap doesn't change, but the shift to it would be 0.66 eV. The spectra and the other values, such as the onset, the colour and any mean, solar efficiency or gap with spin–orbit coupling, keep the first edges.

VASP, r²SCAN+rVV10's band edges on each set of k-points (eV; the other values and the pictures go by the last two sets alone)

| k-points | Valence top | Conduction bottom | Gap | Least direct gap |
| --- | --- | --- | --- | --- |
| the ground state's 3×2×2 | 2.469 at (0, 0, 0) | 2.702 at (0.333, 0.5, 0) | 0.233 | 0.345 at (0, 0, 0.5) |
| the spectrum's coarser 2×2×2 | 2.470 at (0, 0, 0) | 2.672 at (0.5, 0.5, 0) | 0.202 | 0.344 at (0, 0, 0.5) |
| its finer 3×2×2 | 2.470 at (0, 0, 0) | 2.702 at (0.333, 0.5, 0) | 0.233 | 0.344 at (0, 0, 0.5) |
| its further single points | 2.470 at (0, 0, 0) | 2.702 at (0.333, 0.5, 0) | 0.233 | 0.344 at (0, 0, 0.5) |
| all together | 2.470 | 2.672 | 0.202 | 0.344 |

```

mean index at 1550 nm: 2.434, not 2.422 (0.5% more)
local fields are still left out, and the other values, tables and pictures keep the first bands
wall time: 1699 s on 16 CPU cores (Intel(R) Xeon(R) Processor)
```

Further known sources of error: the limited number of empty bands; the electrons' incomplete convergence.

## Carrier masses of SrCuHg3Au2I12 (S708)

The bands are VASP's, in r²SCAN, with a Hubbard U where the polymorph has one.

The values are those of state S708, which stands for the polymorph.

### The bands

The cell, in Å, is the one relaxed in r²SCAN+rVV10, with 38 atoms. Tensors below are in its Cartesian frame, directions in square brackets are the nearest short multiples of its vectors, within 8°, and k-points are fractions of its reciprocal vectors.

```
    8.6727    -0.0428     0.0382
   -0.0300    13.4527     0.0374
    3.9927     6.0272    12.6204
```

The density was found in r²SCAN without spin–orbit coupling, in VASP, with plane waves to 500 eV on a 3×2×2 mesh. rVV10, which serves the forces, is left out.

VASP printed these iterations, with the energy, its change and the residuals:

```
       N       E                     dE             d eps       ncg     rms          rms(c)
DAV:   1    -0.117018122039E+04   -0.11702E+04   -0.30989E+01  6020   0.397E+01    0.338E+01
DAV:   2    -0.119449078206E+04   -0.24310E+02   -0.36599E+02  5690   0.755E+01    0.126E+02
DAV:   3    -0.118879852389E+04    0.56923E+01   -0.42559E+01  6550   0.167E+01    0.633E+01
DAV:   4    -0.116930009096E+04    0.19498E+02   -0.28133E+01  6010   0.225E+01    0.184E+01
DAV:   5    -0.116564029592E+04    0.36598E+01   -0.13133E+01  6820   0.140E+01    0.916E+00
DAV:   6    -0.116470679022E+04    0.93351E+00   -0.26060E+00  5720   0.149E+01    0.697E+00
DAV:   7    -0.116473187032E+04   -0.25080E-01   -0.39106E+00  6700   0.105E+01    0.358E+00
DAV:   8    -0.116477284244E+04   -0.40972E-01   -0.74376E-01  6030   0.343E+00    0.236E+00
DAV:   9    -0.116477290375E+04   -0.61302E-04   -0.76756E-02  5400   0.168E+00    0.246E+00
DAV:  10    -0.116476290679E+04    0.99970E-02   -0.46986E-02  4400   0.158E+00    0.182E+00
DAV:  11    -0.116476309858E+04   -0.19179E-03   -0.55062E-02  5500   0.187E+00    0.132E+00
DAV:  12    -0.116476186233E+04    0.12363E-02   -0.22047E-02  4230   0.112E+00    0.687E-01
DAV:  13    -0.116476235884E+04   -0.49651E-03   -0.13880E-02  6020   0.479E-01    0.478E-01
DAV:  14    -0.116476242204E+04   -0.63203E-04   -0.22112E-03  5470   0.198E-01    0.394E-01
DAV:  15    -0.116476241863E+04    0.34152E-05   -0.16350E-04  2990   0.750E-02    0.352E-01
DAV:  16    -0.116476240644E+04    0.12183E-04   -0.40306E-04  3870   0.121E-01    0.281E-01
DAV:  17    -0.116476244075E+04   -0.34308E-04   -0.34617E-04  3190   0.152E-01    0.176E-01
DAV:  18    -0.116476242939E+04    0.11362E-04   -0.87594E-05  2570   0.606E-02    0.168E-01
DAV:  19    -0.116476242985E+04   -0.45710E-06   -0.33037E-05  2400   0.445E-02
   1 F= -.11647624E+04 E0= -.11647624E+04  d E =-.182674E-08
```

Transport needs the bands' slopes within a few kT of each edge, which a uniform mesh smooths over where a valley is narrow. So the levels were found on a 6×4×4 mesh. No band bends sharply enough near an edge to need a finer spacing there. The mesh has 52 distinct k-points. 19 valence and 1 conduction bands come within 1.2 eV of the edges, and BoltzTraP2 fitted each by a Fourier series that reaches 93 Å in real space. The density, the levels and the fit took 3222 s on 60 CPUs (Intel Xeon).

These are the levels in eV that VASP returned at those k-points, beginning with the nearest to either edge. V1 is the highest valence level and C1 the lowest conduction level.

| k | V3 | V2 | V1 | C1 |
| --- | --- | --- | --- | --- |
| (0.5, 0.5, 0) | 2.0977 | 2.1494 | 2.3468 | 2.6917 |
| (0, 0, 0) | 2.1296 | 2.2266 | 2.4896 | 2.8320 |
| (0, 0, 0.25) | 2.1300 | 2.2105 | 2.4883 | 2.8297 |
| (0, 0.25, 0.25) | 2.1282 | 2.1970 | 2.4878 | 2.8383 |
| (0, 0, 0.5) | 2.1303 | 2.1969 | 2.4872 | 2.8272 |
| (0, 0.25, 0.5) | 2.1293 | 2.1970 | 2.4865 | 2.8380 |
| (0, 0.5, 0.5) | 2.1272 | 2.1951 | 2.4857 | 2.8488 |
| (0, 0.25, 0) | 2.1268 | 2.2146 | 2.4850 | 2.8413 |
| (0.5, 0.5, 0.25) | 2.0930 | 2.1600 | 2.3464 | 2.6968 |
| (0, 0.25, −0.25) | 2.1276 | 2.2112 | 2.4841 | 2.8409 |
| (0, 0.5, 0.25) | 2.1255 | 2.1979 | 2.4836 | 2.8497 |
| (0, 0.5, 0) | 2.1242 | 2.2037 | 2.4813 | 2.8509 |
| (0.5, 0.5, 0.5) | 2.0934 | 2.1682 | 2.3459 | 2.7018 |
| (0.5, 0.25, 0) | 2.0919 | 2.1479 | 2.3425 | 2.7041 |
| (0.5, 0.25, 0.25) | 2.0862 | 2.1592 | 2.3428 | 2.7046 |
| (0.5, 0.25, −0.25) | 2.0916 | 2.1692 | 2.3434 | 2.7092 |
| (0.5, 0.25, 0.5) | 2.0930 | 2.1759 | 2.3436 | 2.7100 |
| (0.5, 0, 0) | 2.0861 | 2.1445 | 2.3400 | 2.7171 |
| (0.5, 0, 0.25) | 2.0857 | 2.1628 | 2.3409 | 2.7177 |
| (0.5, 0, 0.5) | 2.0917 | 2.1752 | 2.3417 | 2.7187 |
| (0.333, −0.25, −0.25) | 2.0871 | 2.1572 | 2.3732 | 2.7198 |
| (0.333, 0.5, 0) | 2.0907 | 2.1712 | 2.3759 | 2.7215 |
| (0.333, 0.5, −0.25) | 2.0961 | 2.1608 | 2.3760 | 2.7217 |
| (0.333, −0.25, 0) | 2.0846 | 2.1748 | 2.3727 | 2.7218 |
| (0.333, −0.25, 0.5) | 2.0866 | 2.1776 | 2.3738 | 2.7254 |
| (0.333, 0.5, 0.25) | 2.0863 | 2.1824 | 2.3753 | 2.7256 |
| (0.333, 0.5, 0.5) | 2.0917 | 2.1707 | 2.3755 | 2.7257 |
| (0.333, −0.25, 0.25) | 2.0841 | 2.1937 | 2.3733 | 2.7275 |
| (0.167, −0.25, −0.25) | 2.1100 | 2.1810 | 2.4478 | 2.7859 |
| (0.167, −0.25, 0) | 2.1075 | 2.2016 | 2.4474 | 2.7886 |
| (0.333, 0, −0.25) | 2.0890 | 2.1585 | 2.3701 | 2.7345 |
| (0.167, 0, 0.25) | 2.1092 | 2.2145 | 2.4468 | 2.7951 |
| (0.167, −0.25, 0.5) | 2.1086 | 2.1886 | 2.4468 | 2.7888 |
| (0.167, −0.25, 0.25) | 2.1064 | 2.2091 | 2.4462 | 2.7914 |
| (0.167, 0.5, 0.5) | 2.1113 | 2.1841 | 2.4461 | 2.7985 |
| (0.167, 0.25, 0.5) | 2.1138 | 2.1896 | 2.4460 | 2.8008 |
| (0.333, 0.25, 0) | 2.0890 | 2.1681 | 2.3710 | 2.7354 |
| (0.167, 0, 0.5) | 2.1103 | 2.1916 | 2.4457 | 2.7914 |
| (0.167, 0.5, −0.25) | 2.1103 | 2.1880 | 2.4457 | 2.7992 |
| (0.333, 0.25, −0.25) | 2.0980 | 2.1637 | 2.3739 | 2.7357 |
| (0.167, 0, 0) | 2.1084 | 2.2100 | 2.4449 | 2.7930 |
| (0.333, 0.25, 0.25) | 2.0873 | 2.1853 | 2.3713 | 2.7367 |
| (0.333, 0, 0) | 2.0824 | 2.1695 | 2.3692 | 2.7368 |
| (0.333, 0.25, 0.5) | 2.0982 | 2.1786 | 2.3743 | 2.7369 |
| (0.333, 0, 0.5) | 2.0919 | 2.1813 | 2.3717 | 2.7371 |
| (0.167, 0, −0.25) | 2.1093 | 2.1867 | 2.4439 | 2.7894 |
| (0.167, 0.25, 0.25) | 2.1106 | 2.2003 | 2.4439 | 2.8029 |
| (0.167, 0.5, 0.25) | 2.1075 | 2.1942 | 2.4439 | 2.7999 |
| (0.167, 0.5, 0) | 2.1067 | 2.1974 | 2.4436 | 2.8006 |
| (0.167, 0.25, −0.25) | 2.1104 | 2.1941 | 2.4430 | 2.8019 |
| (0.333, 0, 0.25) | 2.0848 | 2.1924 | 2.3709 | 2.7394 |
| (0.167, 0.25, 0) | 2.1073 | 2.2066 | 2.4405 | 2.8041 |

BoltzTraP2 returned 2.4896 eV for the valence band's top and 2.6918 eV for the conduction band's bottom. Their difference is a gap of 0.202 eV, against 0.230 eV in the run that relaxed the cell, which had rVV10 and other settings. A semilocal gap is too narrow, and a hybrid functional widens it by mixing in exact exchange. In separate runs in our DFT code, the dielectric-dependent hybrid of r²SCAN made this state's gap 0.925 eV wider than r²SCAN did, so for transport the two sides were moved that much further apart. That matters only for carriers that heat excites across it, and leaves the masses as they are.

A series can swing between its points, so 40 further k-points beside the edges were calculated and kept out of the fit:

| k | V1 calculated | V1 fitted | C1 calculated | C1 fitted |
| --- | --- | --- | --- | --- |
| (0.012, −0.007, 0.011) | 2.4893 | 2.4893 | 2.8318 | 2.8318 |
| (0.009, 0.039, −0.028) | 2.4891 | 2.4891 | 2.8323 | 2.8322 |
| (−0.032, 0.024, 0.071) | 2.4876 | 2.4876 | 2.8295 | 2.8295 |
| (−0.059, 0.102, −0.057) | 2.4832 | 2.4832 | 2.8265 | 2.8264 |
| (0.012, −0.007, 0.261) | 2.4881 | 2.4881 | 2.8297 | 2.8296 |
| (0.009, 0.039, 0.222) | 2.4889 | 2.4888 | 2.8303 | 2.8303 |
| (−0.032, 0.024, 0.321) | 2.4860 | 2.4859 | 2.8260 | 2.8262 |
| (−0.059, 0.102, 0.193) | 2.4834 | 2.4832 | 2.8230 | 2.8232 |
| (0.012, −0.007, −0.489) | 2.4869 | 2.4870 | 2.8269 | 2.8270 |
| (0.009, 0.039, 0.472) | 2.4871 | 2.4871 | 2.8275 | 2.8276 |
| (−0.032, 0.024, −0.429) | 2.4857 | 2.4856 | 2.8262 | 2.8262 |
| (−0.059, 0.102, 0.443) | 2.4817 | 2.4816 | 2.8218 | 2.8220 |
| (0.012, 0.243, 0.261) | 2.4875 | 2.4875 | 2.8383 | 2.8382 |
| (0.009, 0.289, 0.222) | 2.4866 | 2.4866 | 2.8414 | 2.8414 |
| (−0.032, 0.274, 0.321) | 2.4862 | 2.4862 | 2.8356 | 2.8355 |
| (−0.059, 0.352, 0.193) | 2.4808 | 2.4808 | 2.8356 | 2.8353 |
| (0.012, 0.243, −0.489) | 2.4862 | 2.4861 | 2.8378 | 2.8379 |
| (0.009, 0.289, 0.472) | 2.4865 | 2.4864 | 2.8406 | 2.8405 |
| (−0.032, 0.274, −0.429) | 2.4842 | 2.4842 | 2.8371 | 2.8369 |
| (−0.059, 0.352, 0.443) | 2.4813 | 2.4812 | 2.8351 | 2.8347 |
| (−0.488, 0.243, 0.011) | 2.3424 | 2.3425 | 2.7041 | 2.7041 |
| (−0.491, 0.289, −0.028) | 2.3434 | 2.3435 | 2.7011 | 2.7012 |
| (0.468, 0.274, 0.071) | 2.3442 | 2.3440 | 2.7040 | 2.7044 |
| (0.441, 0.352, −0.057) | 2.3492 | 2.3489 | 2.7026 | 2.7027 |
| (−0.488, 0.243, 0.261) | 2.3428 | 2.3429 | 2.7047 | 2.7047 |
| (−0.491, 0.289, 0.222) | 2.3435 | 2.3435 | 2.7011 | 2.7013 |
| (0.468, 0.274, 0.321) | 2.3446 | 2.3443 | 2.7074 | 2.7074 |
| (0.441, 0.352, 0.193) | 2.3483 | 2.3480 | 2.7038 | 2.7043 |
| (−0.488, 0.493, 0.011) | 2.3470 | 2.3469 | 2.6918 | 2.6918 |
| (−0.491, −0.461, −0.028) | 2.3467 | 2.3467 | 2.6922 | 2.6924 |
| (0.468, −0.476, 0.071) | 2.3479 | 2.3477 | 2.6936 | 2.6937 |
| (0.441, −0.398, −0.057) | 2.3492 | 2.3492 | 2.6954 | 2.6960 |
| (−0.488, 0.493, 0.261) | 2.3465 | 2.3465 | 2.6969 | 2.6969 |
| (−0.491, −0.461, 0.222) | 2.3466 | 2.3465 | 2.6968 | 2.6967 |
| (0.468, −0.476, 0.321) | 2.3474 | 2.3473 | 2.7006 | 2.7002 |
| (0.441, −0.398, 0.193) | 2.3496 | 2.3495 | 2.7011 | 2.7010 |
| (−0.488, 0.493, −0.489) | 2.3461 | 2.3461 | 2.7019 | 2.7019 |
| (−0.491, −0.461, 0.472) | 2.3460 | 2.3459 | 2.7022 | 2.7020 |
| (0.468, −0.476, −0.429) | 2.3470 | 2.3470 | 2.7016 | 2.7014 |
| (0.441, −0.398, 0.443) | 2.3495 | 2.3493 | 2.7052 | 2.7048 |

Over all the bands, weighted by how near each level is to its edge, the root mean square miss is 0.2 meV. The series doesn't overshoot the calculated edges.

### Valleys and band edges

A valley is a minimum of a band's distance from the gap. Minima with a barrier of under 15 meV between them count as one valley, which is placed at a point of symmetry if it holds one, and its depth is that of its lowest point. These lie within 0.3 eV of their edge. Copies are those that symmetry makes, less any that are joined in that way, and more copies or bands hold more carriers at the same energy.

| Carriers | k | Depth (eV) | Copies | Bands |
| --- | --- | --- | --- | --- |
| holes | (0, 0, 0) | 0.000 | 1 | 1 |
| holes | (0, 0, 0) | 0.263 | 1 | 1 |
| electrons | (0.5, 0.5, 0) | 0.000 | 1 | 1 |

The highest valence band is 0.15 eV wide among the calculated points, and the lowest conduction band 0.16 eV.

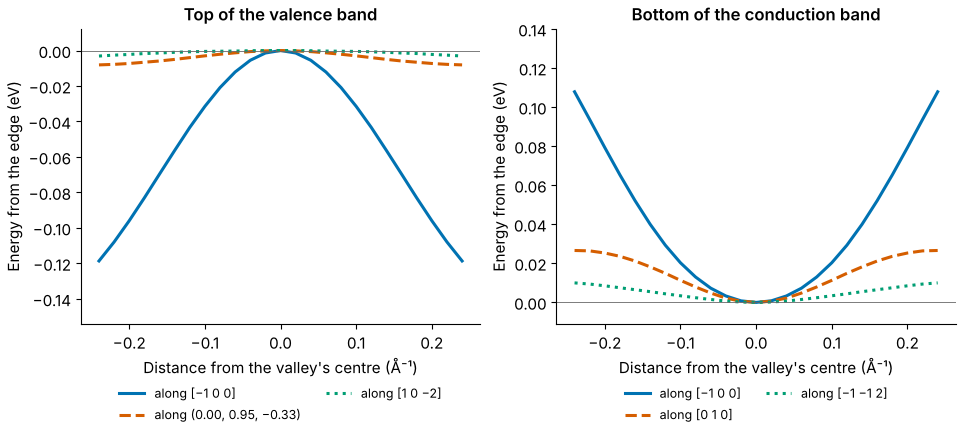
The interpolated bands of SrCuHg3Au2I12 (S708) near each edge, in r²SCAN, along the three principal axes of that side's conductivity. Thick lines are the band at the edge, and thin ones any of the next three that come into view. The two panels have their own scales.

The band at the holes' edge, in eV from that edge, through k = (0, 0, 0):

| Distance (Å⁻¹) | Along [−1 0 0] | Along (0.00, 0.95, −0.33) | Along [1 0 −2] |
| --- | --- | --- | --- |
| −0.24 | −0.1187 | −0.0081 | −0.0031 |
| −0.22 | −0.1080 | −0.0078 | −0.0026 |
| −0.20 | −0.0960 | −0.0073 | −0.0022 |
| −0.18 | −0.0831 | −0.0066 | −0.0017 |
| −0.16 | −0.0697 | −0.0059 | −0.0014 |
| −0.14 | −0.0564 | −0.0050 | −0.0010 |
| −0.12 | −0.0434 | −0.0040 | −0.0007 |
| −0.10 | −0.0315 | −0.0030 | −0.0005 |
| −0.08 | −0.0209 | −0.0021 | −0.0004 |
| −0.06 | −0.0121 | −0.0013 | −0.0003 |
| −0.04 | −0.0055 | −0.0006 | −0.0001 |
| −0.02 | −0.0014 | −0.0002 | 0.0000 |
| 0.00 | 0.0000 | 0.0000 | 0.0000 |
| 0.02 | −0.0014 | −0.0002 | 0.0000 |
| 0.04 | −0.0055 | −0.0006 | −0.0001 |
| 0.06 | −0.0121 | −0.0013 | −0.0003 |
| 0.08 | −0.0209 | −0.0021 | −0.0004 |
| 0.10 | −0.0315 | −0.0030 | −0.0005 |
| 0.12 | −0.0434 | −0.0040 | −0.0007 |
| 0.14 | −0.0564 | −0.0050 | −0.0010 |
| 0.16 | −0.0697 | −0.0059 | −0.0014 |
| 0.18 | −0.0831 | −0.0066 | −0.0017 |
| 0.20 | −0.0960 | −0.0073 | −0.0022 |
| 0.22 | −0.1080 | −0.0078 | −0.0026 |
| 0.24 | −0.1187 | −0.0081 | −0.0031 |

Its rise is its mean move away from the gap at ±0.04 Å⁻¹, and a parabola has m/mₑ = 3.81 eV Å² × k² over that rise. These masses are the fitted series' at this one point, and the next section's average over all the warm carriers.

| Along | Rise (meV) | Mass (mₑ) |
| --- | --- | --- |
| [−1 0 0] | 5.50 | 1.1 |
| (0.00, 0.95, −0.33) | 0.60 | 10 |
| [1 0 −2] | 0.10 | flat |

The band at the electrons' edge, in eV from that edge, through k = (0.5, 0.5, 0):

| Distance (Å⁻¹) | Along [−1 0 0] | Along [0 1 0] | Along [−1 −1 2] |
| --- | --- | --- | --- |
| −0.24 | 0.1078 | 0.0265 | 0.0099 |
| −0.22 | 0.0936 | 0.0263 | 0.0093 |
| −0.20 | 0.0792 | 0.0252 | 0.0084 |
| −0.18 | 0.0652 | 0.0235 | 0.0074 |
| −0.16 | 0.0520 | 0.0211 | 0.0064 |
| −0.14 | 0.0399 | 0.0181 | 0.0054 |
| −0.12 | 0.0292 | 0.0148 | 0.0043 |
| −0.10 | 0.0202 | 0.0112 | 0.0033 |
| −0.08 | 0.0129 | 0.0078 | 0.0023 |
| −0.06 | 0.0072 | 0.0047 | 0.0014 |
| −0.04 | 0.0032 | 0.0021 | 0.0006 |
| −0.02 | 0.0007 | 0.0005 | 0.0001 |
| 0.00 | −0.0001 | −0.0001 | −0.0001 |
| 0.02 | 0.0007 | 0.0005 | 0.0001 |
| 0.04 | 0.0032 | 0.0021 | 0.0006 |
| 0.06 | 0.0072 | 0.0047 | 0.0014 |
| 0.08 | 0.0129 | 0.0078 | 0.0023 |
| 0.10 | 0.0202 | 0.0112 | 0.0033 |
| 0.12 | 0.0292 | 0.0148 | 0.0043 |
| 0.14 | 0.0399 | 0.0181 | 0.0054 |
| 0.16 | 0.0520 | 0.0211 | 0.0064 |
| 0.18 | 0.0652 | 0.0235 | 0.0074 |
| 0.20 | 0.0792 | 0.0252 | 0.0084 |
| 0.22 | 0.0936 | 0.0263 | 0.0093 |
| 0.24 | 0.1078 | 0.0265 | 0.0099 |

Its rises and masses are found in the same way.

| Along | Rise (meV) | Mass (mₑ) |
| --- | --- | --- |
| [−1 0 0] | 3.30 | 1.8 |
| [0 1 0] | 2.20 | 2.8 |
| [−1 −1 2] | 0.70 | 8.7 |

### Effective masses

The mass that counts for conduction averages over every valley and band that the carriers occupy. With one time τ between collisions, σ = ne²τ/m, so the calculated σ/τ and n give the tensor 1/m without any knowledge of τ.

For holes at 300 K, BoltzTraP2 returned these densities and conductivities, with σ/τ in 10¹⁶ S/(m s):

| Fermi level into the band (eV) | Holes per cm³ | xx | xy | xz | yy | yz | zz |
| --- | --- | --- | --- | --- | --- | --- | --- |
| −0.260 | 1.20×10¹⁶ | 0.0216 | 0.0000 | 0.0001 | 0.0001 | 0.0000 | 0.0000 |
| −0.240 | 2.61×10¹⁶ | 0.0468 | −0.0001 | 0.0002 | 0.0002 | 0.0000 | 0.0001 |
| −0.220 | 5.65×10¹⁶ | 0.1014 | −0.0002 | 0.0004 | 0.0004 | −0.0001 | 0.0002 |
| −0.200 | 1.22×10¹⁷ | 0.2197 | −0.0003 | 0.0008 | 0.0009 | −0.0002 | 0.0005 |
| −0.180 | 2.65×10¹⁷ | 0.4761 | −0.0007 | 0.0018 | 0.0020 | −0.0004 | 0.0010 |
| −0.160 | 5.75×10¹⁷ | 1.0312 | −0.0016 | 0.0039 | 0.0043 | −0.0009 | 0.0022 |
| −0.140 | 1.24×10¹⁸ | 2.2315 | −0.0035 | 0.0083 | 0.0093 | −0.0019 | 0.0047 |
| −0.120 | 2.69×10¹⁸ | 4.8198 | −0.0076 | 0.0180 | 0.0201 | −0.0040 | 0.0101 |
| −0.100 | 5.79×10¹⁸ | 10.3673 | −0.0166 | 0.0388 | 0.0430 | −0.0085 | 0.0215 |
| −0.080 | 1.24×10¹⁹ | 22.1052 | −0.0362 | 0.0830 | 0.0906 | −0.0179 | 0.0453 |
| −0.060 | 2.60×10¹⁹ | 46.2815 | −0.0795 | 0.1745 | 0.1847 | −0.0363 | 0.0927 |
| −0.040 | 5.31×10¹⁹ | 93.4593 | −0.1752 | 0.3554 | 0.3538 | −0.0689 | 0.1783 |

Between those rows, the 1.0×10¹⁷ holes per cm³ of a net doping of 10¹⁷ have this σ/τ, in the same unit:

```
    0.179436    -0.000280     0.000671
   -0.000280     0.000752    -0.000150
    0.000671    -0.000150     0.000375
```

Dividing by ne²/mₑ = 0.2818, also in that unit, gives 1/m in 1/mₑ:

```
    0.63676    -0.00099     0.00238
   -0.00099     0.00267    -0.00053
    0.00238    -0.00053     0.00133
```

Its principal masses are 1.6 along [1 0 0], over 30 along (0.00, 0.95, −0.33) and over 30 along [−1 0 2]. The conductivity mass of grains side by side is their harmonic mean, 4.68 mₑ. The Fermi level lies 0.205 eV from the edge, inside the gap, where one parabolic band of free electrons would hold 8.95×10¹⁵ per cm³. The density-of-states mass is therefore (1.00×10¹⁷/8.95×10¹⁵)^(2/3) = 5.00 mₑ.

With four different tenths of the k-points left out of the fit, though never the two at the edges, the conductivity mass is 4.686, 4.679, 4.684 and 4.690. Its largest change, 0.0080 mₑ, is taken as the error from the sampling.

For electrons at 300 K, BoltzTraP2 returned these densities and conductivities, with σ/τ in 10¹⁶ S/(m s):

| Fermi level into the band (eV) | Electrons per cm³ | xx | xy | xz | yy | yz | zz |
| --- | --- | --- | --- | --- | --- | --- | --- |
| −0.257 | 1.18×10¹⁶ | 0.0137 | 0.0007 | 0.0000 | 0.0016 | 0.0001 | 0.0002 |
| −0.237 | 2.57×10¹⁶ | 0.0297 | 0.0014 | 0.0001 | 0.0034 | 0.0003 | 0.0003 |
| −0.217 | 5.56×10¹⁶ | 0.0645 | 0.0031 | 0.0002 | 0.0074 | 0.0006 | 0.0007 |
| −0.197 | 1.21×10¹⁷ | 0.1398 | 0.0066 | 0.0004 | 0.0160 | 0.0012 | 0.0015 |
| −0.177 | 2.61×10¹⁷ | 0.3029 | 0.0144 | 0.0009 | 0.0347 | 0.0027 | 0.0034 |
| −0.157 | 5.66×10¹⁷ | 0.6561 | 0.0311 | 0.0019 | 0.0752 | 0.0058 | 0.0073 |
| −0.137 | 1.23×10¹⁸ | 1.4203 | 0.0673 | 0.0040 | 0.1627 | 0.0125 | 0.0157 |
| −0.117 | 2.65×10¹⁸ | 3.0702 | 0.1451 | 0.0087 | 0.3508 | 0.0270 | 0.0338 |
| −0.097 | 5.71×10¹⁸ | 6.6152 | 0.3111 | 0.0188 | 0.7518 | 0.0576 | 0.0723 |
| −0.077 | 1.22×10¹⁹ | 14.1563 | 0.6588 | 0.0407 | 1.5905 | 0.1212 | 0.1524 |
| −0.057 | 2.59×10¹⁹ | 29.8654 | 1.3594 | 0.0872 | 3.2756 | 0.2467 | 0.3112 |
| −0.037 | 5.33×10¹⁹ | 61.2374 | 2.6644 | 0.1844 | 6.3952 | 0.4707 | 0.5974 |

Between those rows, the 1.0×10¹⁷ electrons per cm³ of a net doping of 10¹⁷ have this σ/τ, in the same unit:

```
    0.115926     0.005502     0.000328
    0.005502     0.013304     0.001025
    0.000328     0.001025     0.001285
```

Dividing by ne²/mₑ = 0.2818, also in that unit, gives 1/m in 1/mₑ:

```
    0.41138     0.01952     0.00116
    0.01952     0.04721     0.00364
    0.00116     0.00364     0.00456
```

Its principal masses are 2.4 along [1 0 0], 22 along [0 1 0] and over 30 along [−1 −1 2]. The conductivity mass of grains side by side is their harmonic mean, 6.48 mₑ. The Fermi level lies 0.202 eV from the edge, inside the gap, where one parabolic band of free electrons would hold 1.01×10¹⁶ per cm³. The density-of-states mass is therefore (1.00×10¹⁷/1.01×10¹⁶)^(2/3) = 4.60 mₑ.

With four different tenths of the k-points left out of the fit, though never the two at the edges, the conductivity mass is 6.466, 6.469, 6.472 and 6.456. Its largest change, 0.021 mₑ, is taken as the error from the sampling. BoltzTraP2's four fits and sums, for both carriers, took 6 s on 4 CPUs (AMD EPYC).

Hotter carriers reach further from the edge, where a band is no longer a parabola and other valleys begin:

| Carriers | T (K) | Lightest | Middle | Heaviest | Conductivity mass | Density-of-states mass |
| --- | --- | --- | --- | --- | --- | --- |
| holes | 300 | 1.57 | over 30 | over 30 | 4.68 | 5.00 |
| holes | 600 | 2.30 | over 30 | over 30 | 6.85 | 3.52 |
| holes | 900 | 3.33 | over 30 | over 30 | 9.89 | 2.91 |
| electrons | 300 | 2.42 | 21.5 | over 30 | 6.48 | 4.60 |
| electrons | 600 | 3.18 | over 30 | over 30 | 8.88 | 3.49 |
| electrons | 900 | 4.16 | over 30 | over 30 | 11.7 | 2.82 |

### The undoped crystal

A band holds carriers as N = 2(m kT/2πħ²)^(3/2) levels at its edge would, with m the density-of-states mass above. Heat then excites nᵢ = √(N_c N_v) exp(−E_g/2kT) of each kind. The gap is 0.202 + 0.925 = 1.127 eV, with the correction from the dielectric-dependent hybrid of r²SCAN, and is kept at its value for atoms at rest. Hybrids differ in how much exact exchange they mix in, and so in the gap. In the calculation of this polymorph's optics, HSE06 widens it by 0.860 − 0.233 = 0.627 eV. That would multiply nᵢ at 300 K by exp((0.925 − 0.627) eV/2kT), which is about 320, and shows how uncertain nᵢ is.

| T (K) | N_c (per cm³) | N_v (per cm³) | E_g/2kT | nᵢ (per cm³) | Fermi level above the valence top (eV) |
| --- | --- | --- | --- | --- | --- |
| 300 | 2.48×10²⁰ | 2.80×10²⁰ | 21.80 | 8.97×10¹⁰ | 0.565 |
| 600 | 4.63×10²⁰ | 4.69×10²⁰ | 10.90 | 8.60×10¹⁵ | 0.564 |
| 900 | 6.18×10²⁰ | 6.47×10²⁰ | 7.27 | 4.42×10¹⁷ | 0.565 |

### Limits

A mass's error bar is its largest change when a tenth of the k-points is left out of the fit. That covers the sampling alone, and not the functional or the model. Spin–orbit coupling is left out of S708, though heavy elements make up much of a band edge in the run that relaxed the cell, so that side's mass is uncertain. No Boltzmann mobility is given. The least direct gap is under 0.5 eV in the r²SCAN+rVV10 run that relaxed the cell, so the lightest mass is probably too small. Whether the crystal can be doped is a question for its defects.

## Thermoelectric transport in SrCuHg3Au2I12 (S708)

The bands are VASP's, in r²SCAN, with a Hubbard U where the polymorph has one.

The values are those of state S708, which stands for the polymorph. The bands, and any rates of scattering, are those of the calculation of the carriers.

### From the bands alone

The Seebeck coefficient S is the mean entropy that a carrier takes with it, over its charge. It depends on how the time between collisions changes with energy, and not on its size, so with few carriers, all of one kind, the bands nearly settle it. Rigid bands are filled to each doping. Two simple models show how much it hangs on the scattering: one time for all carriers, and a rate in proportion to the density of states, as sound waves give. σ/τ is the conductivity for each second of that one time. A mean S is tr(σS)/tr σ, in which each direction counts by its conductivity, so off-diagonal terms can put it outside the three entries shown. The second model's rate can turn the sign of S, which is that model's doing and no prediction. Where heat excites about as many carriers as the doping gives, electrons and holes cancel in S, which then hangs on the gap and on the ratio of their times.

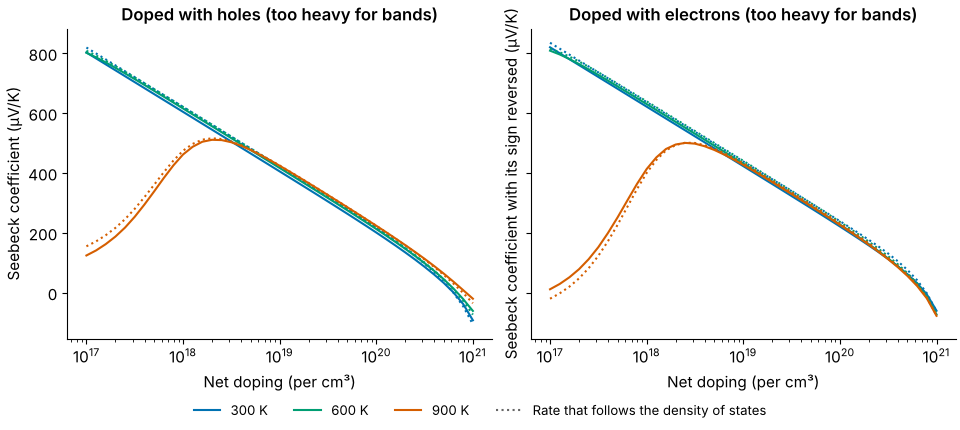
The Seebeck coefficient of SrCuHg3Au2I12 (S708) from its bands alone, for grains side by side. Solid lines give every carrier the same time between collisions, and dotted ones a rate of scattering in proportion to the density of states. Where the carriers are too heavy for bands, the values are only formal.

With holes, which are too heavy for band transport, so that these are formal values, BoltzTraP2's sums give the following, with S in μV/K:

| T (K) | Net doping per cm³ | Fermi level into the band (eV) | S xx | S yy | S zz | Mean S | Mean S in the second model | σ/τ (S/(m s)) |
| --- | --- | --- | --- | --- | --- | --- | --- | --- |
| 300 | 10¹⁷ | −0.205 | +803 | +744 | +744 | +803 | +819 | 6.02×10¹⁴ |
| 300 | 3×10¹⁷ | −0.177 | +708 | +650 | +651 | +708 | +725 | 1.81×10¹⁵ |
| 300 | 10¹⁸ | −0.146 | +605 | +547 | +548 | +604 | +621 | 6.02×10¹⁵ |
| 300 | 3×10¹⁸ | −0.117 | +510 | +452 | +453 | +510 | +526 | 1.80×10¹⁶ |
| 300 | 10¹⁹ | −0.086 | +406 | +348 | +349 | +405 | +422 | 6.00×10¹⁶ |
| 300 | 3×10¹⁹ | −0.056 | +310 | +252 | +253 | +309 | +326 | 1.78×10¹⁷ |
| 300 | 10²⁰ | −0.021 | +201 | +145 | +145 | +201 | +216 | 5.78×10¹⁷ |
| 300 | 3×10²⁰ | +0.022 | +92 | +53 | +43 | +92 | +103 | 1.54×10¹⁸ |
| 300 | 10²¹ | +0.126 | −93 | +39 | +243 | −92 | −106 | 1.51×10¹⁸ |
| 600 | 10¹⁷ | −0.437 | +802 | +641 | +895 | +802 | +809 | 4.17×10¹⁴ |
| 600 | 3×10¹⁷ | −0.380 | +718 | +728 | +831 | +718 | +724 | 1.24×10¹⁵ |
| 600 | 10¹⁸ | −0.318 | +615 | +647 | +732 | +616 | +621 | 4.11×10¹⁵ |
| 600 | 3×10¹⁸ | −0.261 | +521 | +554 | +638 | +521 | +526 | 1.23×10¹⁶ |
| 600 | 10¹⁹ | −0.198 | +417 | +451 | +535 | +417 | +422 | 4.09×10¹⁶ |
| 600 | 3×10¹⁹ | −0.140 | +321 | +358 | +444 | +321 | +326 | 1.21×10¹⁷ |
| 600 | 10²⁰ | −0.073 | +212 | +259 | +354 | +213 | +217 | 3.86×10¹⁷ |
| 600 | 3×10²⁰ | −0.001 | +104 | +182 | +300 | +104 | +107 | 9.90×10¹⁷ |
| 600 | 10²¹ | +0.130 | −68 | +159 | +262 | −61 | −73 | 1.20×10¹⁸ |
| 900 | 10¹⁷ | −0.557 | +143 | −526 | +282 | +124 | +155 | 2.36×10¹⁵ |
| 900 | 3×10¹⁷ | −0.539 | +261 | −470 | +418 | +245 | +272 | 2.52×10¹⁵ |
| 900 | 10¹⁸ | −0.490 | +467 | −161 | +655 | +462 | +475 | 3.72×10¹⁵ |
| 900 | 3×10¹⁸ | −0.415 | +504 | +373 | +698 | +505 | +508 | 8.86×10¹⁵ |
| 900 | 10¹⁹ | −0.323 | +423 | +501 | +616 | +424 | +425 | 2.84×10¹⁶ |
| 900 | 3×10¹⁹ | −0.236 | +329 | +433 | +524 | +331 | +331 | 8.38×10¹⁶ |
| 900 | 10²⁰ | −0.138 | +222 | +337 | +424 | +224 | +224 | 2.65×10¹⁷ |
| 900 | 3×10²⁰ | −0.037 | +116 | +257 | +335 | +119 | +117 | 6.77×10¹⁷ |
| 900 | 10²¹ | +0.118 | −30 | +190 | +215 | −20 | −35 | 1.03×10¹⁸ |

With four different tenths of the k-points left out of the fit, the mean S at 300 K and 10¹⁹ holes per cm³ is +405.4, +405.3, +405.5 and +405.5.

With electrons, which are too heavy for band transport, so that these are formal values, BoltzTraP2's sums give the following, with S in μV/K:

| T (K) | Net doping per cm³ | Fermi level into the band (eV) | S xx | S yy | S zz | Mean S | Mean S in the second model | σ/τ (S/(m s)) |
| --- | --- | --- | --- | --- | --- | --- | --- | --- |
| 300 | 10¹⁷ | −0.202 | −830 | −755 | −738 | −820 | −835 | 4.35×10¹⁴ |
| 300 | 3×10¹⁷ | −0.174 | −735 | −660 | −644 | −725 | −741 | 1.31×10¹⁵ |
| 300 | 10¹⁸ | −0.142 | −632 | −556 | −540 | −622 | −637 | 4.35×10¹⁵ |
| 300 | 3×10¹⁸ | −0.114 | −537 | −462 | −445 | −527 | −542 | 1.30×10¹⁶ |
| 300 | 10¹⁹ | −0.082 | −433 | −357 | −341 | −423 | −439 | 4.33×10¹⁶ |
| 300 | 3×10¹⁹ | −0.053 | −337 | −261 | −245 | −328 | −344 | 1.29×10¹⁷ |
| 300 | 10²⁰ | −0.019 | −230 | −152 | −136 | −221 | −239 | 4.20×10¹⁷ |
| 300 | 3×10²⁰ | +0.021 | −124 | −44 | −28 | −118 | −136 | 1.16×10¹⁸ |
| 300 | 10²¹ | +0.119 | +61 | +35 | +78 | +60 | +63 | 1.79×10¹⁸ |
| 600 | 10¹⁷ | −0.436 | −811 | −786 | −769 | −809 | −816 | 3.23×10¹⁴ |
| 600 | 3×10¹⁷ | −0.380 | −736 | −692 | −679 | −732 | −741 | 9.53×10¹⁴ |
| 600 | 10¹⁸ | −0.317 | −634 | −589 | −576 | −630 | −639 | 3.17×10¹⁵ |
| 600 | 3×10¹⁸ | −0.260 | −540 | −494 | −481 | −536 | −545 | 9.51×10¹⁵ |
| 600 | 10¹⁹ | −0.198 | −435 | −390 | −377 | −432 | −441 | 3.16×10¹⁶ |
| 600 | 3×10¹⁹ | −0.140 | −340 | −294 | −281 | −336 | −345 | 9.39×10¹⁶ |
| 600 | 10²⁰ | −0.073 | −231 | −187 | −173 | −228 | −237 | 3.03×10¹⁷ |
| 600 | 3×10²⁰ | −0.002 | −123 | −82 | −66 | −120 | −128 | 8.14×10¹⁷ |
| 600 | 10²¹ | +0.137 | +72 | +75 | +104 | +73 | +71 | 1.10×10¹⁸ |
| 900 | 10¹⁷ | −0.553 | +8 | −560 | +128 | −11 | +20 | 2.31×10¹⁵ |
| 900 | 3×10¹⁷ | −0.536 | −124 | −577 | −22 | −143 | −113 | 2.38×10¹⁵ |
| 900 | 10¹⁸ | −0.486 | −404 | −570 | −341 | −413 | −400 | 3.28×10¹⁵ |
| 900 | 3×10¹⁸ | −0.411 | −499 | −503 | −455 | −499 | −501 | 7.53×10¹⁵ |
| 900 | 10¹⁹ | −0.319 | −429 | −403 | −389 | −427 | −432 | 2.40×10¹⁶ |
| 900 | 3×10¹⁹ | −0.232 | −336 | −308 | −296 | −334 | −340 | 7.10×10¹⁶ |
| 900 | 10²⁰ | −0.134 | −228 | −201 | −189 | −226 | −232 | 2.27×10¹⁷ |
| 900 | 3×10²⁰ | −0.031 | −119 | −94 | −81 | −118 | −122 | 5.99×10¹⁷ |
| 900 | 10²¹ | +0.160 | +77 | +83 | +103 | +77 | +75 | 7.67×10¹⁷ |

With four different tenths of the k-points left out of the fit, the mean S at 300 K and 10¹⁹ electrons per cm³ is −422.5, −422.8, −423.0 and −422.7.

### Limits

The error bar on a Seebeck coefficient from the bands alone is its largest change when a tenth of the k-points is left out of the fit. That covers the sampling alone, and not the functional or the model. Spin–orbit coupling is left out of S708, though heavy elements make up much of a band edge in the run that relaxed the cell, so that side's mass is uncertain. No power factor is given. The least direct gap is under 0.5 eV in the r²SCAN+rVV10 run that relaxed the cell, so the lightest mass is probably too small. The holes are so heavy that they may hop, and the Seebeck coefficient of a band then doesn't apply. The electrons are so heavy that they may hop, and the Seebeck coefficient of a band then doesn't apply. The bands are taken as rigid, and as they are at 0 K. Whether the crystal can be doped so far, or survives these temperatures, isn't decided here.
